# Simulated properties of Zr5Po4F12, polymorph S4

The nominal charges in Zr5Po4F12 are Zr +4, Po -2 and F -1. A structure search gave the polymorphs and their orderings their names. PET-MAD and PET-OMat are open learned potentials, and are named wherever they're used. Our DFT code, like VASP, is a plane-wave DFT code. These logs supplement a report on the compound, whose other calculations supply the inputs that aren't derived here.

S4, an ordered state, as relaxed in r²SCAN+rVV10 with no U, in fractional coordinates:
P1; a 7.818, b 8.511, c 14.370, α 89.4, β 81.9, γ 62.9
Zr 0.136 0.959 0.245
Zr 0.094 0.825 0.708
Zr 0.804 0.378 0.741
Zr 0.023 0.064 0.500
Zr 0.400 0.060 0.004
Zr 0.643 0.958 0.240
Zr 0.578 0.843 0.733
Zr 0.335 0.312 0.755
Zr 0.514 0.084 0.487
Zr 0.915 0.041 0.986
Po 0.522 0.350 0.933
Po 0.771 0.237 0.178
Po 0.524 0.744 0.124
Po 0.930 0.794 0.388
Po 0.025 0.351 0.936
Po 0.258 0.247 0.191
Po 0.029 0.742 0.121
Po 0.438 0.797 0.390
F 0.671 0.613 0.820
F 0.551 0.395 0.706
F 0.714 0.179 0.494
F 0.216 0.186 0.489
F 0.208 0.949 0.604
F 0.214 0.637 0.612
F 0.719 0.600 0.654
F 0.213 0.950 0.984
F 0.893 0.276 0.598
F 0.938 0.110 0.746
F 0.022 0.888 0.860
F 0.910 0.942 0.603
F 0.195 0.578 0.783
F 0.506 0.924 0.871
F 0.511 0.174 0.359
F 0.397 0.255 0.607
F 0.581 0.906 0.592
F 0.306 0.078 0.742
F 0.060 0.393 0.708
F 0.705 0.953 0.988
F 0.004 0.158 0.369
F 0.606 0.081 0.738
F 0.862 0.772 0.744
F 0.361 0.769 0.744
Zr has 6 to 8 Po/F at 1.92–3.22 Å (uncounted ones from 3.29).
By those neighbours, the Zr polyhedra share corners, edges and faces with one another and form a three-dimensional network. All the bonds between cations and anions together form a three-dimensional network.

A calculation below may use another cell or other axes, or relax the structure again.

## Charges and bonding of Zr5Po4F12 in polymorph S4

It is one ordered structure, in space group P1.

Bader's analysis divides space at the surfaces across which the electron density has no gradient, so that each nucleus has a basin. The basins were found in the density of all electrons, rebuilt from the projector-augmented waves, with the weights of Yu and Trinkle in critic2. The smooth valence density was then added up in them, since a grid can't resolve the cusps at the nuclei.

The cell has 42 atoms, and these vectors in Å, which fix the axes x, y and z and all fractional coordinates: a₁ = (7.8178, 0.0524, 0.0345); a₂ = (3.8924, 7.6010, 0.2583); a₃ = (1.9644, 0.4183, 14.2288). The density is that of r²SCAN+rVV10 in VASP at 600 eV, on a 3×3×2 mesh of k-points, and is tabulated on a grid of 120×128×216 points.

```
       N       E                     dE             d eps       ncg     rms          rms(c)
DAV:   1    -0.909040657871E+03   -0.90904E+03   -0.18874E+01  7424   0.175E+01    0.441E+00
DAV:   2    -0.908425551295E+03    0.61511E+00   -0.20520E+00  8784   0.112E+01    0.185E+00
DAV:   3    -0.908407347045E+03    0.18204E-01   -0.57600E-01  9104   0.290E+00    0.963E-01
DAV:   4    -0.908405481298E+03    0.18657E-02   -0.72996E-02  8664   0.157E+00    0.431E-01
DAV:   5    -0.908405396769E+03    0.84529E-04   -0.16691E-02  9016   0.570E-01    0.128E-01
DAV:   6    -0.908405745152E+03   -0.34838E-03   -0.41644E-03  8960   0.315E-01    0.993E-02
DAV:   7    -0.908405709158E+03    0.35994E-04   -0.12498E-03  8216   0.184E-01    0.241E-02
DAV:   8    -0.908405728607E+03   -0.19449E-04   -0.20001E-04  6392   0.622E-02    0.115E-02
DAV:   9    -0.908405738324E+03   -0.97169E-05   -0.42085E-05  4344   0.386E-02
   1 F= -.90840574E+03 E0= -.90840574E+03  d E =-.161803E-58
```

This is critic2's table, with the atoms in order of atomic number. Volumes are in bohr³, each of 0.14818 Å³. The last column has the valence electrons in each basin, and the columns cp, ncp and mult, which label the sites, aren't used. Nor are Pop and Lap, the sums of the whole density and its Laplacian, which the cusps spoil.

```
* Integrated atomic properties
# Integrable properties 1 to 4
# Id   cp   ncp   Name  Z   mult     Volume            Pop             Lap          electrons
  1    1    1      F    9   --   9.20141891E+01  9.74637165E+00 -1.42793486E-02  7.74974032E+00
  2    2    2      F    9   --   8.92988089E+01  9.68682714E+00 -1.83622891E+00  7.74469662E+00
  3    3    3      F    9   --   1.10218005E+02  9.76029905E+00 -2.04595804E+00  7.75108894E+00
  4    4    4      F    9   --   1.11465526E+02  9.70291183E+00  2.55970498E+00  7.75069080E+00
  5    5    5      F    9   --   8.27017763E+01  9.70710220E+00 -7.88243466E-02  7.76405634E+00
  6    6    6      F    9   --   1.31317062E+02  9.68213367E+00 -3.42563090E-01  7.68686542E+00
  7    7    7      F    9   --   1.10442352E+02  9.71898796E+00 -8.55814847E-03  7.72599282E+00
  8    8    8      F    9   --   9.26787309E+01  9.73325818E+00  5.49792209E-01  7.79106690E+00
  9    9    9      F    9   --   9.99294102E+01  9.72244418E+00 -6.49961509E-02  7.72358427E+00
  10   10   10     F    9   --   8.24631719E+01  9.83955576E+00 -2.21036384E-01  7.76552583E+00
  11   11   11     F    9   --   9.84936460E+01  9.73033273E+00 -2.44451972E-01  7.74857023E+00
  12   12   12     F    9   --   8.25995209E+01  9.71578755E+00  5.76796995E-01  7.75928259E+00
  13   13   13     F    9   --   8.69328940E+01  9.80977499E+00 -1.24565073E+00  7.74624029E+00
  14   14   14     F    9   --   8.61530694E+01  9.71484242E+00 -2.49483959E-01  7.74179385E+00
  15   15   15     F    9   --   1.12554325E+02  9.73125240E+00 -5.46047870E+00  7.76643007E+00
  16   16   16     F    9   --   9.44935478E+01  9.71551262E+00 -1.50884829E-01  7.72822124E+00
  17   17   17     F    9   --   8.95197273E+01  9.76078904E+00 -2.68645935E-01  7.75453101E+00
  18   18   18     F    9   --   7.96824655E+01  9.82345402E+00 -3.24139084E+00  7.75715762E+00
  19   19   19     F    9   --   8.96611933E+01  9.77555664E+00 -2.29670287E+00  7.74750833E+00
  20   20   20     F    9   --   9.23794121E+01  9.83410093E+00  8.98742648E-01  7.79424013E+00
  21   21   21     F    9   --   1.11045774E+02  9.76503589E+00 -3.04090689E+00  7.77295795E+00
  22   22   22     F    9   --   7.94629642E+01  9.70273865E+00 -3.74614885E+00  7.75616510E+00
  23   23   23     F    9   --   8.61792829E+01  9.71119217E+00 -9.57724438E-01  7.72849564E+00
  24   24   24     F    9   --   8.64122660E+01  9.67567082E+00  2.95335076E-01  7.73064522E+00
  25   25   25     Zr   40  --   1.09767111E+02  3.69220141E+01 -2.15035326E-02  1.02886807E+01
  26   26   26     Zr   40  --   6.29025735E+01  3.57235954E+01  5.64966396E-01  9.10278091E+00
  27   27   27     Zr   40  --   7.31031621E+01  3.59745279E+01  3.60116380E+00  9.27884175E+00
  28   28   28     Zr   40  --   7.52464550E+01  3.70073969E+01  2.74305730E+00  9.37636329E+00
  29   29   29     Zr   40  --   9.30678690E+01  3.67503903E+01 -9.94005165E-01  9.87632049E+00
  30   30   30     Zr   40  --   1.09703131E+02  3.71587146E+01 -4.22318748E-02  1.03131664E+01
  31   31   31     Zr   40  --   6.14620331E+01  3.56588581E+01  4.44546803E+00  9.09150466E+00
  32   32   32     Zr   40  --   7.50632867E+01  3.74938518E+01  5.30289969E+00  9.37890032E+00
  33   33   33     Zr   40  --   7.93592569E+01  3.83003879E+01 -1.47724894E+00  9.40922928E+00
  34   34   34     Zr   40  --   9.42968163E+01  3.67566679E+01 -9.31384283E-01  9.82219182E+00
  35   35   35     Po   84  --   3.01753659E+02  8.05137240E+01  1.33311858E+01  1.88012183E+01
  36   36   36     Po   84  --   3.16630401E+02  7.86955136E+01  6.77111768E+00  1.87590418E+01
  37   37   37     Po   84  --   2.99964606E+02  8.72627996E+01 -7.83537536E+00  1.86923610E+01
  38   38   38     Po   84  --   3.64618862E+02  8.40313320E+01  1.03922139E+01  1.87986499E+01
  39   39   39     Po   84  --   3.01458425E+02  9.02117272E+01 -1.24872389E+01  1.87925337E+01
  40   40   40     Po   84  --   3.18256964E+02  8.48033643E+01 -6.86994525E+00  1.87579030E+01
  41   41   41     Po   84  --   2.97434696E+02  8.25295697E+01  8.34277624E+00  1.86770478E+01
  42   42   42     Po   84  --   3.65490602E+02  9.49504754E+01 -4.20137294E+00  1.87977138E+01
------------------------------------------------------------------------------------------------
  Sum                            5.67767903E+03  1.28451084E+03  1.20659038E-11  4.31999997E+02
```

critic2 took 10.5 s, reading the grids included, with 16 threads (AMD EPYC).

The basins hold 432.000 of the cell's 432 valence electrons, and fill 841.35 of its 841.35 Å³. An atom's charge is the valence count that the calculation gives it, less the electrons N in its basin. Its radius is that of a sphere of the basin's volume.

| Site | Atoms | Fractional position | Valence | N | Charge (e) | Volume (Å³) | Radius (Å) |
| --- | --- | --- | --- | --- | --- | --- | --- |
| Zr1 | 1 | 0.905 0.959 0.755 | 12 | 10.289 | +1.711 | 16.27 | 1.57 |
| Zr2 | 1 | 0.081 0.825 0.292 | 12 | 9.103 | +2.897 | 9.32 | 1.31 |
| Zr3 | 1 | 0.818 0.378 0.259 | 12 | 9.279 | +2.721 | 10.83 | 1.37 |
| Zr4 | 1 | 0.913 0.064 0.500 | 12 | 9.376 | +2.624 | 11.15 | 1.39 |
| Zr5 | 1 | 0.541 0.060 0.996 | 12 | 9.876 | +2.124 | 13.79 | 1.49 |
| Zr6 | 1 | 0.400 0.958 0.760 | 12 | 10.313 | +1.687 | 16.26 | 1.57 |
| Zr7 | 1 | 0.579 0.843 0.267 | 12 | 9.091 | +2.909 | 9.11 | 1.30 |
| Zr8 | 1 | 0.353 0.312 0.245 | 12 | 9.379 | +2.621 | 11.12 | 1.38 |
| Zr9 | 1 | 0.402 0.084 0.513 | 12 | 9.409 | +2.591 | 11.76 | 1.41 |
| Zr10 | 1 | 0.044 0.041 0.014 | 12 | 9.822 | +2.178 | 13.97 | 1.49 |
| Po1 | 1 | 0.128 0.350 0.067 | 18 | 18.801 | -0.801 | 44.72 | 2.20 |
| Po2 | 1 | 0.993 0.237 0.822 | 18 | 18.759 | -0.759 | 46.92 | 2.24 |
| Po3 | 1 | 0.732 0.744 0.876 | 18 | 18.692 | -0.692 | 44.45 | 2.20 |
| Po4 | 1 | 0.276 0.794 0.612 | 18 | 18.799 | -0.799 | 54.03 | 2.35 |
| Po5 | 1 | 0.624 0.351 0.064 | 18 | 18.793 | -0.793 | 44.67 | 2.20 |
| Po6 | 1 | 0.494 0.247 0.809 | 18 | 18.758 | -0.758 | 47.16 | 2.24 |
| Po7 | 1 | 0.229 0.742 0.879 | 18 | 18.677 | -0.677 | 44.08 | 2.19 |
| Po8 | 1 | 0.765 0.797 0.610 | 18 | 18.798 | -0.798 | 54.16 | 2.35 |
| F1 | 1 | 0.716 0.613 0.180 | 7 | 7.750 | -0.750 | 13.64 | 1.48 |
| F2 | 1 | 0.054 0.395 0.294 | 7 | 7.745 | -0.745 | 13.23 | 1.47 |
| F3 | 1 | 0.107 0.179 0.506 | 7 | 7.751 | -0.751 | 16.33 | 1.57 |
| F4 | 1 | 0.598 0.186 0.511 | 7 | 7.751 | -0.751 | 16.52 | 1.58 |
| F5 | 1 | 0.843 0.949 0.396 | 7 | 7.764 | -0.764 | 12.26 | 1.43 |
| F6 | 1 | 0.149 0.637 0.388 | 7 | 7.687 | -0.687 | 19.46 | 1.67 |
| F7 | 1 | 0.681 0.600 0.346 | 7 | 7.726 | -0.726 | 16.37 | 1.58 |
| F8 | 1 | 0.837 0.950 0.016 | 7 | 7.791 | -0.791 | 13.73 | 1.49 |
| F9 | 1 | 0.831 0.276 0.402 | 7 | 7.724 | -0.724 | 14.81 | 1.52 |
| F10 | 1 | 0.951 0.110 0.254 | 7 | 7.766 | -0.766 | 12.22 | 1.43 |
| F11 | 1 | 0.090 0.888 0.140 | 7 | 7.749 | -0.749 | 14.60 | 1.52 |
| F12 | 1 | 0.148 0.942 0.397 | 7 | 7.759 | -0.759 | 12.24 | 1.43 |
| F13 | 1 | 0.227 0.578 0.217 | 7 | 7.746 | -0.746 | 12.88 | 1.45 |
| F14 | 1 | 0.570 0.924 0.129 | 7 | 7.742 | -0.742 | 12.77 | 1.45 |
| F15 | 1 | 0.315 0.174 0.641 | 7 | 7.766 | -0.766 | 16.68 | 1.58 |
| F16 | 1 | 0.348 0.255 0.393 | 7 | 7.728 | -0.728 | 14.00 | 1.50 |
| F17 | 1 | 0.513 0.906 0.408 | 7 | 7.755 | -0.755 | 13.27 | 1.47 |
| F18 | 1 | 0.616 0.078 0.258 | 7 | 7.757 | -0.757 | 11.81 | 1.41 |
| F19 | 1 | 0.547 0.393 0.292 | 7 | 7.747 | -0.747 | 13.29 | 1.47 |
| F20 | 1 | 0.342 0.953 0.012 | 7 | 7.794 | -0.794 | 13.69 | 1.48 |
| F21 | 1 | 0.838 0.158 0.631 | 7 | 7.773 | -0.773 | 16.46 | 1.58 |
| F22 | 1 | 0.313 0.081 0.262 | 7 | 7.756 | -0.756 | 11.78 | 1.41 |
| F23 | 1 | 0.367 0.772 0.256 | 7 | 7.729 | -0.729 | 12.77 | 1.45 |
| F24 | 1 | 0.870 0.769 0.256 | 7 | 7.731 | -0.731 | 12.80 | 1.45 |

For an error bar the charges were found again in r²SCAN with lighter settings: 500 eV, a 2×2×1 mesh, a grid of 96×108×180 points and no rVV10.

```
* Integrated atomic properties
# Integrable properties 1 to 4
# Id   cp   ncp   Name  Z   mult     Volume            Pop             Lap          electrons
  1    1    1      F    9   --   9.23035431E+01  9.69644312E+00  4.51228717E-02  7.75131740E+00
  2    2    2      F    9   --   8.89848878E+01  9.83901372E+00  2.95336459E+00  7.74415399E+00
  3    3    3      F    9   --   1.09941048E+02  9.72006730E+00 -1.53161139E+00  7.75177016E+00
  4    4    4      F    9   --   1.11146414E+02  9.74837817E+00  2.31173901E+00  7.75090909E+00
  5    5    5      F    9   --   8.25865462E+01  9.69723402E+00  2.21237885E-01  7.76487633E+00
  6    6    6      F    9   --   1.32104722E+02  9.75903693E+00 -2.67412795E-01  7.68689904E+00
  7    7    7      F    9   --   1.09980982E+02  9.65773876E+00 -5.49141038E-01  7.72793152E+00
  8    8    8      F    9   --   9.23950913E+01  9.80413144E+00  2.87450719E+00  7.78912153E+00
  9    9    9      F    9   --   1.00482764E+02  9.67170360E+00  1.25141425E-01  7.72596633E+00
  10   10   10     F    9   --   8.25547029E+01  9.76436560E+00  2.23775450E-01  7.76708454E+00
  11   11   11     F    9   --   9.86416922E+01  9.73839881E+00 -2.43644285E-01  7.75071148E+00
  12   12   12     F    9   --   8.26470138E+01  9.71281141E+00 -4.37979822E-01  7.76028470E+00
  13   13   13     F    9   --   8.69700158E+01  9.79267391E+00  2.93270940E-01  7.74796440E+00
  14   14   14     F    9   --   8.64291184E+01  9.75013362E+00 -4.95330988E-01  7.74420365E+00
  15   15   15     F    9   --   1.12791187E+02  9.71247018E+00 -2.90696049E-01  7.76624702E+00
  16   16   16     F    9   --   9.49146308E+01  9.66586896E+00  9.14969798E-01  7.73054623E+00
  17   17   17     F    9   --   8.95010850E+01  9.72339899E+00  6.86578902E-01  7.75531836E+00
  18   18   18     F    9   --   7.96524615E+01  9.65383720E+00  6.22022645E+00  7.75819256E+00
  19   19   19     F    9   --   8.96062629E+01  9.62850158E+00 -3.83274676E+00  7.74744712E+00
  20   20   20     F    9   --   9.20618866E+01  9.88606711E+00  1.52522516E+00  7.79218350E+00
  21   21   21     F    9   --   1.11103416E+02  9.66618701E+00  2.01259110E+00  7.77359039E+00
  22   22   22     F    9   --   7.94097209E+01  9.89027305E+00  1.13803047E+00  7.75718659E+00
  23   23   23     F    9   --   8.59361717E+01  9.69079522E+00  4.76663991E+00  7.72863636E+00
  24   24   24     F    9   --   8.63408737E+01  9.70527768E+00  2.15571560E+00  7.73093259E+00
  25   25   25     Zr   40  --   1.10026151E+02  3.67908005E+01  1.43465293E-02  1.02958187E+01
  26   26   26     Zr   40  --   6.29121889E+01  3.55596086E+01 -4.30025913E+00  9.09782866E+00
  27   27   27     Zr   40  --   7.32973200E+01  3.56028915E+01 -1.63329668E-01  9.27836153E+00
  28   28   28     Zr   40  --   7.53896483E+01  3.64767305E+01  1.62854043E+00  9.37912898E+00
  29   29   29     Zr   40  --   9.34828659E+01  3.63145612E+01 -2.08778185E-01  9.88276462E+00
  30   30   30     Zr   40  --   1.09961626E+02  3.66931220E+01 -3.95206061E-01  1.03204377E+01
  31   31   31     Zr   40  --   6.14267401E+01  3.60375429E+01 -8.17544924E+00  9.08549236E+00
  32   32   32     Zr   40  --   7.51601477E+01  3.72438290E+01  2.95843171E-01  9.37782484E+00
  33   33   33     Zr   40  --   7.95251875E+01  3.58926798E+01 -1.73789325E+00  9.41249775E+00
  34   34   34     Zr   40  --   9.47055284E+01  3.61002216E+01 -2.23047753E+00  9.82848166E+00
  35   35   35     Po   84  --   3.01780436E+02  1.00602191E+02 -2.77715863E+01  1.87982693E+01
  36   36   36     Po   84  --   3.16418363E+02  8.18178611E+01 -3.25015684E+00  1.87537771E+01
  37   37   37     Po   84  --   2.99783258E+02  7.83737052E+01  2.16634672E+01  1.86862009E+01
  38   38   38     Po   84  --   3.63235153E+02  7.96613081E+01 -6.13944556E+00  1.87941058E+01
  39   39   39     Po   84  --   3.01065420E+02  8.00345892E+01  2.86193561E+01  1.87891028E+01
  40   40   40     Po   84  --   3.18467466E+02  7.92187211E+01  2.52582940E+00  1.87533899E+01
  41   41   41     Po   84  --   2.96920179E+02  1.02594422E+02 -2.48114840E+01  1.86696930E+01
  42   42   42     Po   84  --   3.63708337E+02  7.92269241E+01  3.34034605E+00  1.87926057E+01
  43    --   --    ??   --  --   9.78652035E-01  4.48863494E-04  3.21890103E-01  4.43670872E-04
  44    --   --    ??   --  --   3.85330330E-01  1.30845605E-04 -1.10386399E-02  1.29426576E-04
  45    --   --    ??   --  --   5.62792241E-01  1.64567858E-04 -3.40882196E-02  1.62280999E-04
------------------------------------------------------------------------------------------------
  Sum                            5.67767903E+03  1.27781726E+03 -1.22382035E-11  4.31999991E+02
```

critic2 took 6.6 s, reading the grids included, with 16 threads (AMD EPYC).

Then they were found with those settings in the hybrid HSE06.

```
       N       E                     dE             d eps       ncg     rms          rms(c)
DAV:   1    -0.345661175072E+03   -0.34566E+03   -0.15558E+01  2812   0.129E+01    0.339E+00
DAV:   2    -0.345854896433E+03   -0.19372E+00   -0.11010E+00  3620   0.537E+00    0.283E+00
DAV:   3    -0.345865127083E+03   -0.10231E-01   -0.90163E-02  3376   0.178E+00    0.226E+00
DAV:   4    -0.345876667475E+03   -0.11540E-01   -0.39399E-02  2548   0.791E-01    0.178E+00
DAV:   5    -0.345888810646E+03   -0.12143E-01   -0.17154E-02  2808   0.441E-01    0.140E+00
DAV:   6    -0.345896679388E+03   -0.78687E-02   -0.46149E-03  1608   0.307E-01    0.110E+00
DAV:   7    -0.345901740820E+03   -0.50614E-02   -0.31578E-03  1524   0.256E-01    0.864E-01
DAV:   8    -0.345905303381E+03   -0.35626E-02   -0.23952E-03  1440   0.267E-01    0.677E-01
DAV:   9    -0.345907689320E+03   -0.23859E-02   -0.20996E-03  1424   0.247E-01    0.538E-01
DAV:  10    -0.345909572975E+03   -0.18837E-02   -0.16025E-03  1360   0.238E-01    0.429E-01
DAV:  11    -0.345910623333E+03   -0.10504E-02   -0.10648E-03  1268   0.212E-01    0.333E-01
DAV:  12    -0.345911226669E+03   -0.60334E-03   -0.81458E-04  1212   0.209E-01    0.254E-01
DAV:  13    -0.345911697237E+03   -0.47057E-03   -0.11096E-03  1244   0.190E-01    0.209E-01
DAV:  14    -0.345912113525E+03   -0.41629E-03   -0.88080E-04  1224   0.173E-01
   1 F= -.34591211E+03 E0= -.34591211E+03  d E =-.101929E-12
```

```
* Integrated atomic properties
# Integrable properties 1 to 4
# Id   cp   ncp   Name  Z   mult     Volume            Pop             Lap          electrons
  1    1    1      F    9   --   9.24957435E+01  9.71139849E+00  6.37793794E-02  7.76618897E+00
  2    2    2      F    9   --   8.90964081E+01  9.85332179E+00  2.79276407E+00  7.75836214E+00
  3    3    3      F    9   --   1.10195743E+02  9.73492461E+00 -1.38364740E+00  7.76658260E+00
  4    4    4      F    9   --   1.11446485E+02  9.76323127E+00  2.33500051E+00  7.76574273E+00
  5    5    5      F    9   --   8.26902711E+01  9.71043623E+00  2.20927164E-01  7.77795317E+00
  6    6    6      F    9   --   1.32777788E+02  9.77659616E+00 -2.59799194E-01  7.70458811E+00
  7    7    7      F    9   --   1.10256426E+02  9.67128579E+00 -5.76423276E-01  7.74157015E+00
  8    8    8      F    9   --   9.25221615E+01  9.82134666E+00  2.94562818E+00  7.80589777E+00
  9    9    9      F    9   --   1.00568424E+02  9.68479940E+00  1.11189854E-01  7.73907663E+00
  10   10   10     F    9   --   8.25939460E+01  9.77735348E+00  2.51146835E-01  7.77991744E+00
  11   11   11     F    9   --   9.87348266E+01  9.75144814E+00 -8.01832273E-02  7.76365866E+00
  12   12   12     F    9   --   8.27336235E+01  9.72606852E+00 -4.76861301E-01  7.77342408E+00
  13   13   13     F    9   --   8.70474547E+01  9.80618229E+00  3.68135783E-01  7.76137872E+00
  14   14   14     F    9   --   8.63747304E+01  9.76254376E+00 -5.36007835E-01  7.75649851E+00
  15   15   15     F    9   --   1.13187138E+02  9.72954726E+00 -2.39444761E-01  7.78311605E+00
  16   16   16     F    9   --   9.49240413E+01  9.67877969E+00  9.02751886E-01  7.74338870E+00
  17   17   17     F    9   --   8.95503352E+01  9.73617483E+00  6.68471714E-01  7.76805098E+00
  18   18   18     F    9   --   7.97509040E+01  9.66729402E+00  6.41620153E+00  7.77146110E+00
  19   19   19     F    9   --   8.97291422E+01  9.64279917E+00 -3.82551958E+00  7.76156098E+00
  20   20   20     F    9   --   9.21815620E+01  9.90329641E+00  1.76388513E+00  7.80899749E+00
  21   21   21     F    9   --   1.11375373E+02  9.68291311E+00  1.86116833E+00  7.79005693E+00
  22   22   22     F    9   --   7.95105284E+01  9.90360651E+00  1.68241100E+00  7.77042852E+00
  23   23   23     F    9   --   8.60427835E+01  9.70280541E+00  4.58962928E+00  7.74074808E+00
  24   24   24     F    9   --   8.64449152E+01  9.71718898E+00  2.25760632E+00  7.74295846E+00
  25   25   25     Zr   40  --   1.09737087E+02  3.67565022E+01 -1.72734033E-01  1.02615818E+01
  26   26   26     Zr   40  --   6.23262551E+01  3.55070337E+01 -4.26560426E+00  9.04548341E+00
  27   27   27     Zr   40  --   7.26011657E+01  3.55461230E+01  1.36938421E-01  9.22197844E+00
  28   28   28     Zr   40  --   7.46891902E+01  3.64232876E+01  1.54808198E+00  9.32571017E+00
  29   29   29     Zr   40  --   9.30181973E+01  3.62675854E+01 -3.62044591E-01  9.83598919E+00
  30   30   30     Zr   40  --   1.09674993E+02  3.66586422E+01 -3.80347836E-01  1.02862681E+01
  31   31   31     Zr   40  --   6.08522519E+01  3.59853702E+01 -8.28723390E+00  9.03341317E+00
  32   32   32     Zr   40  --   7.45681387E+01  3.71930521E+01 -5.84715656E-01  9.32699167E+00
  33   33   33     Zr   40  --   7.86210630E+01  3.58395344E+01 -1.79044458E+00  9.35968128E+00
  34   34   34     Zr   40  --   9.41585949E+01  3.60529366E+01 -2.33375059E+00  9.78175762E+00
  35   35   35     Po   84  --   3.02276752E+02  1.00623657E+02 -2.61950304E+01  1.88197039E+01
  36   36   36     Po   84  --   3.16350921E+02  8.18337674E+01 -3.00978870E+00  1.87693195E+01
  37   37   37     Po   84  --   3.00028212E+02  7.83916740E+01  2.06142170E+01  1.87037466E+01
  38   38   38     Po   84  --   3.63453678E+02  7.96769507E+01 -5.62203237E+00  1.88103160E+01
  39   39   39     Po   84  --   3.01584029E+02  8.00565022E+01  2.65464714E+01  1.88109321E+01
  40   40   40     Po   84  --   3.18335792E+02  7.92337548E+01  2.27185169E+00  1.87680910E+01
  41   41   41     Po   84  --   2.97196799E+02  1.02612750E+02 -2.35833286E+01  1.86876413E+01
  42   42   42     Po   84  --   3.64015040E+02  7.92427199E+01  3.31159379E+00  1.88090520E+01
  43    --   --    ??   --  --   1.00848728E+00  4.39857345E-04  3.54688066E-01  4.43564809E-04
  44    --   --    ??   --  --   3.91208377E-01  1.25622357E-04 -3.03495479E-03  1.26794123E-04
  45    --   --    ??   --  --   5.60419577E-01  1.54792185E-04 -4.65622993E-02  1.56802488E-04
------------------------------------------------------------------------------------------------
  Sum                            5.67767903E+03  1.27781791E+03 -2.33824696E-11  4.31999991E+02
```

The error bar is the root of the sum of the squares of the two changes in each element's mean. It covers the settings and the choice between these two functionals, and not the choice of how to divide space.

| Element | First run (e) | Lighter settings (e) | HSE06 (e) | ± |
| --- | --- | --- | --- | --- |
| Zr | +2.406 | +2.404 | +2.452 | 0.048 |
| Po | -0.760 | -0.755 | -0.772 | 0.018 |
| F | -0.749 | -0.750 | -0.764 | 0.014 |

Hirshfeld's rule divides space otherwise. It shares the density at each point among the atoms in proportion to their free, neutral densities, and usually gives smaller charges. Here it was applied to the smooth valence density of the first run.

```
* Integrated atomic properties
# Integrable properties 1 to 4
# Id   cp   ncp   Name  Z   mult     Volume            Pop             Lap          electrons
  1    1    1      F    9   --   6.27124980E+01  9.20363180E+00 -2.34143926E+00  7.20663244E+00
  2    2    2      F    9   --   6.02271405E+01  9.13203395E+00 -2.40859411E+00  7.18948265E+00
  3    3    3      F    9   --   6.81375153E+01  9.21384963E+00 -2.35803470E+00  7.20435728E+00
  4    4    4      F    9   --   6.90777350E+01  9.15653127E+00 -2.34841754E+00  7.20403210E+00
  5    5    5      F    9   --   5.67378712E+01  9.14969253E+00 -2.41613045E+00  7.20645302E+00
  6    6    6      F    9   --   8.44657045E+01  9.23809472E+00 -1.87449265E+00  7.24201377E+00
  7    7    7      F    9   --   7.15420098E+01  9.20413385E+00 -2.22172642E+00  7.21085420E+00
  8    8    8      F    9   --   6.02026658E+01  9.13992719E+00 -2.54779405E+00  7.19732744E+00
  9    9    9      F    9   --   6.41200299E+01  9.19482101E+00 -2.33095821E+00  7.19557965E+00
  10   10   10     F    9   --   5.59387899E+01  9.27425095E+00 -2.46962119E+00  7.19985797E+00
  11   11   11     F    9   --   6.32340718E+01  9.19043637E+00 -2.33480620E+00  7.20837495E+00
  12   12   12     F    9   --   5.67932942E+01  9.16096043E+00 -2.41033628E+00  7.20421746E+00
  13   13   13     F    9   --   6.01017415E+01  9.27365516E+00 -2.34821932E+00  7.20971333E+00
  14   14   14     F    9   --   5.75362383E+01  9.15919379E+00 -2.46130156E+00  7.18556052E+00
  15   15   15     F    9   --   6.91678260E+01  9.16080889E+00 -2.43885159E+00  7.19551230E+00
  16   16   16     F    9   --   6.19734531E+01  9.18223329E+00 -2.34518553E+00  7.19456797E+00
  17   17   17     F    9   --   5.94850906E+01  9.19425604E+00 -2.47914113E+00  7.18752272E+00
  18   18   18     F    9   --   5.56568005E+01  9.27028729E+00 -2.41724559E+00  7.20375795E+00
  19   19   19     F    9   --   6.01696449E+01  9.21900486E+00 -2.42217611E+00  7.19053343E+00
  20   20   20     F    9   --   5.98773751E+01  9.23771001E+00 -2.57243676E+00  7.19744477E+00
  21   21   21     F    9   --   6.97492389E+01  9.20065264E+00 -2.40639614E+00  7.20824329E+00
  22   22   22     F    9   --   5.56032341E+01  9.15063450E+00 -2.40317170E+00  7.20382756E+00
  23   23   23     F    9   --   5.75610429E+01  9.15995587E+00 -2.45091085E+00  7.17664104E+00
  24   24   24     F    9   --   5.75409325E+01  9.12225108E+00 -2.44966307E+00  7.17661758E+00
  25   25   25     Zr   40  --   2.02332587E+02  3.84234224E+01  2.43133184E+00  1.17725801E+01
  26   26   26     Zr   40  --   1.83292753E+02  3.78667495E+01  9.26344292E+00  1.12475266E+01
  27   27   27     Zr   40  --   1.92130654E+02  3.80047674E+01  7.78596532E+00  1.13076122E+01
  28   28   28     Zr   40  --   2.11545748E+02  3.89882530E+01  7.24877395E+00  1.13535559E+01
  29   29   29     Zr   40  --   1.91448185E+02  3.84838689E+01  4.41730678E+00  1.15978515E+01
  30   30   30     Zr   40  --   1.98994452E+02  3.86469083E+01  2.38094848E+00  1.17835304E+01
  31   31   31     Zr   40  --   1.77563865E+02  3.78032099E+01  9.25648444E+00  1.12374427E+01
  32   32   32     Zr   40  --   1.78212707E+02  3.94883252E+01  7.41143877E+00  1.13699595E+01
  33   33   33     Zr   40  --   2.29945864E+02  4.02211505E+01  6.93010286E+00  1.13264473E+01
  34   34   34     Zr   40  --   2.01506336E+02  3.85009372E+01  4.64194283E+00  1.15560560E+01
  35   35   35     Po   84  --   2.55987412E+02  7.98069774E+01 -4.97119953E-01  1.81032150E+01
  36   36   36     Po   84  --   2.77279097E+02  7.80110209E+01 -6.13678722E-01  1.80841421E+01
  37   37   37     Po   84  --   2.64361541E+02  8.66356092E+01 -5.66263170E-01  1.80751787E+01
  38   38   38     Po   84  --   3.08055674E+02  8.32894771E+01 -5.95190372E-01  1.80664576E+01
  39   39   39     Po   84  --   2.56283702E+02  8.95130726E+01 -4.89561537E-01  1.81025462E+01
  40   40   40     Po   84  --   2.79898544E+02  8.41108040E+01 -5.85289850E-01  1.80752554E+01
  41   41   41     Po   84  --   2.62204602E+02  8.19190898E+01 -5.72518438E-01  1.80763177E+01
  42   42   42     Po   84  --   3.09023363E+02  9.42081928E+01 -5.91065738E-01  1.80651962E+01
------------------------------------------------------------------------------------------------
  Sum                            5.67767903E+03  1.28451084E+03 -1.60929881E-09  4.31999997E+02
```

critic2 took 17.4 s, reading the grids included, with 16 threads (AMD EPYC).

| Element | Valence | Mean N | Hirshfeld charge (e) | Bader charge (e) |
| --- | --- | --- | --- | --- |
| Zr | 12 | 11.455 | +0.545 | +2.406 |
| Po | 18 | 18.081 | -0.081 | -0.760 |
| F | 7 | 7.200 | -0.200 | -0.749 |

The nominal charges are oxidation states that were assumed with the composition, and not calculated, so they need not be this structure's. Against them the mean Bader charges are Zr +2.41 for +4 (60%), Po -0.76 for -2 (38%) and F -0.75 for -1 (75%).

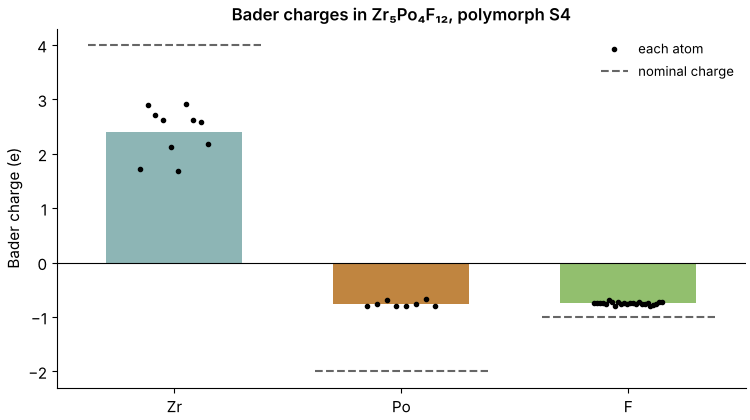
The Bader charge of each atom (dots) and each element's mean (bars), with the assumed nominal charges (dashed).

Neighbours are pairs with no third atom in the sphere that they span, and within 1.2 times either atom's nearest distance, with each distance scaled by the two covalent radii. A contact with under a fifth of the density of the densest one between the same elements is left out, as is one whose line dips twice. Along each pair's straight line the density of all electrons was interpolated, and its least value found. That lies close to the bond critical point of an unbent bond. It is low where closed shells touch, and higher where electrons are shared. Its place divides the distance into two radii.

| Pair | Distance (Å) | In the cell | Least density (e/Å³) | First radius (Å) | Second radius (Å) |
| --- | --- | --- | --- | --- | --- |
| Zr2–F6 | 1.917 | 1 | 0.943 | 1.02 | 0.90 |
| Zr9–F15 | 1.986 | 1 | 0.770 | 1.05 | 0.93 |
| Zr7–F14 | 2.026 | 1 | 0.671 | 1.07 | 0.95 |
| Zr8–F13 | 2.029 | 1 | 0.680 | 1.08 | 0.95 |
| Zr4–F21 | 2.030 | 1 | 0.691 | 1.08 | 0.95 |
| Zr3–F10 | 2.037 | 1 | 0.654 | 1.08 | 0.96 |
| Zr7–F23 | 2.044 | 1 | 0.638 | 1.08 | 0.96 |
| Zr7–F24 | 2.046 | 1 | 0.636 | 1.08 | 0.96 |
| Zr3–F1 | 2.048 | 1 | 0.659 | 1.09 | 0.96 |
| Zr3–F2 | 2.053 | 1 | 0.633 | 1.09 | 0.96 |
| Zr3–F19 | 2.054 | 1 | 0.630 | 1.09 | 0.97 |
| Zr2–F23 | 2.061 | 1 | 0.606 | 1.09 | 0.97 |
| Zr2–F24 | 2.062 | 1 | 0.604 | 1.09 | 0.97 |
| Zr4–F9 | 2.067 | 1 | 0.607 | 1.10 | 0.97 |
| Zr10–F11 | 2.074 | 1 | 0.605 | 1.10 | 0.97 |
| Zr9–F4 | 2.075 | 1 | 0.606 | 1.10 | 0.98 |
| Zr9–F16 | 2.077 | 1 | 0.588 | 1.10 | 0.98 |
| Zr9–F3 | 2.078 | 1 | 0.601 | 1.10 | 0.98 |
| Zr7–F17 | 2.081 | 1 | 0.577 | 1.10 | 0.98 |
| Zr9–F17 | 2.081 | 1 | 0.576 | 1.10 | 0.98 |
| Zr10–F20 | 2.088 | 1 | 0.575 | 1.11 | 0.98 |
| Zr10–F8 | 2.089 | 1 | 0.575 | 1.11 | 0.98 |
| Zr5–F14 | 2.095 | 1 | 0.563 | 1.11 | 0.98 |
| Zr7–F7 | 2.100 | 1 | 0.579 | 1.09 | 1.01 |
| Zr5–F8 | 2.108 | 1 | 0.544 | 1.10 | 1.01 |
| Zr5–F20 | 2.110 | 1 | 0.541 | 1.12 | 0.99 |
| Zr4–F12 | 2.118 | 1 | 0.544 | 1.10 | 1.02 |
| Zr8–F18 | 2.119 | 1 | 0.544 | 1.10 | 1.02 |
| Zr8–F16 | 2.124 | 1 | 0.520 | 1.10 | 1.02 |
| Zr8–F22 | 2.124 | 1 | 0.536 | 1.10 | 1.02 |
| Zr3–F9 | 2.128 | 1 | 0.513 | 1.11 | 1.02 |
| Zr7–F22 | 2.134 | 1 | 0.526 | 1.11 | 1.02 |
| Zr8–F19 | 2.139 | 1 | 0.503 | 1.11 | 1.03 |
| Zr7–F18 | 2.140 | 1 | 0.517 | 1.11 | 1.03 |
| Zr8–F2 | 2.140 | 1 | 0.502 | 1.11 | 1.03 |
| Zr4–F5 | 2.141 | 1 | 0.514 | 1.11 | 1.03 |
| Zr2–F12 | 2.145 | 1 | 0.507 | 1.12 | 1.03 |
| Zr2–F5 | 2.146 | 1 | 0.506 | 1.12 | 1.03 |
| Zr3–F7 | 2.147 | 1 | 0.506 | 1.12 | 1.03 |
| Zr4–F3 | 2.166 | 1 | 0.471 | 1.13 | 1.04 |
| Zr4–F4 | 2.176 | 1 | 0.460 | 1.13 | 1.04 |
| Zr2–F11 | 2.192 | 1 | 0.437 | 1.14 | 1.05 |
| Zr7–F1 | 2.198 | 1 | 0.441 | 1.14 | 1.06 |
| Zr2–F10 | 2.202 | 1 | 0.419 | 1.15 | 1.06 |
| Zr2–F13 | 2.211 | 1 | 0.411 | 1.15 | 1.06 |
| Zr1–F21 | 2.251 | 1 | 0.378 | 1.17 | 1.08 |
| Zr6–F15 | 2.281 | 1 | 0.346 | 1.19 | 1.09 |
| Zr5–Po6 | 2.934 | 1 | 0.344 | 1.32 | 1.61 |
| Zr6–Po7 | 2.998 | 1 | 0.325 | 1.38 | 1.62 |
| Zr6–Po3 | 3.003 | 1 | 0.321 | 1.38 | 1.62 |
| Zr5–Po3 | 3.021 | 1 | 0.310 | 1.39 | 1.63 |
| Zr1–Po3 | 3.022 | 1 | 0.311 | 1.39 | 1.63 |
| Zr1–Po7 | 3.031 | 1 | 0.308 | 1.39 | 1.64 |
| Zr10–Po2 | 3.032 | 1 | 0.296 | 1.36 | 1.67 |
| Zr1–Po2 | 3.043 | 1 | 0.293 | 1.40 | 1.64 |
| Zr6–Po2 | 3.047 | 1 | 0.291 | 1.40 | 1.65 |
| Zr10–Po7 | 3.059 | 1 | 0.298 | 1.41 | 1.65 |
| Zr1–Po6 | 3.072 | 1 | 0.275 | 1.41 | 1.66 |
| Zr6–Po6 | 3.072 | 1 | 0.275 | 1.41 | 1.66 |
| Zr1–Po4 | 3.135 | 1 | 0.241 | 1.41 | 1.72 |
| Zr5–Po5 | 3.135 | 1 | 0.248 | 1.41 | 1.72 |
| Zr5–Po1 | 3.146 | 1 | 0.241 | 1.42 | 1.73 |
| Zr9–Po8 | 3.149 | 1 | 0.251 | 1.42 | 1.73 |
| Zr6–Po4 | 3.153 | 1 | 0.232 | 1.42 | 1.73 |
| Zr6–Po8 | 3.164 | 1 | 0.227 | 1.42 | 1.74 |
| Zr10–Po5 | 3.169 | 1 | 0.237 | 1.43 | 1.74 |
| Zr1–Po8 | 3.179 | 1 | 0.223 | 1.43 | 1.75 |
| Zr4–Po8 | 3.179 | 1 | 0.235 | 1.43 | 1.75 |
| Zr9–Po4 | 3.193 | 1 | 0.231 | 1.44 | 1.76 |
| Zr10–Po1 | 3.193 | 1 | 0.227 | 1.44 | 1.76 |
| Zr8–Po5 | 3.206 | 1 | 0.223 | 1.44 | 1.76 |
| Zr4–Po4 | 3.212 | 1 | 0.221 | 1.45 | 1.77 |
| Zr8–Po1 | 3.216 | 1 | 0.218 | 1.45 | 1.77 |
| Zr3–Po1 | 3.362 | 1 | 0.162 | 1.48 | 1.88 |
| Zr3–Po5 | 3.452 | 1 | 0.135 | 1.48 | 1.97 |
| Zr1–Zr6 | 3.874 | 1 | 0.092 | 1.94 | 1.94 |
| Zr1–Zr6 | 3.946 | 1 | 0.088 | 1.97 | 1.97 |

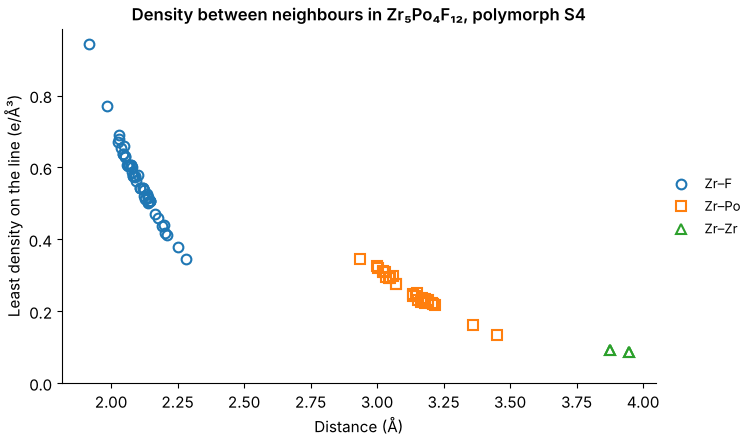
The least electron density on the straight line between each pair of neighbours, against their distance.

This is the density in e/Å³ along the densest contact of each pair of elements, against the share of the way from the first atom to the second.

| Share | Zr–F, 1.92 Å | Zr–Po, 2.93 Å | Zr–Zr, 3.87 Å |
| --- | --- | --- | --- |
| 0.15 | 52.1 | 7.9 | 3.98 |
| 0.20 | 13.3 | 4.05 | 1.6 |
| 0.25 | 6.24 | 2.15 | 0.545 |
| 0.30 | 4.17 | 1.06 | 0.212 |
| 0.35 | 2.8 | 0.567 | 0.121 |
| 0.40 | 1.83 | 0.388 | 0.0983 |
| 0.45 | 1.25 | 0.344 | 0.0932 |
| 0.50 | 0.981 | 0.364 | 0.0924 |
| 0.55 | 0.966 | 0.429 | 0.0932 |
| 0.60 | 1.19 | 0.55 | 0.0984 |
| 0.65 | 1.71 | 0.779 | 0.122 |
| 0.70 | 2.61 | 1.32 | 0.213 |
| 0.75 | 4.13 | 2.91 | 0.546 |
| 0.80 | 6.54 | 7.97 | 1.6 |
| 0.85 | 9.85 | 21.4 | 3.98 |

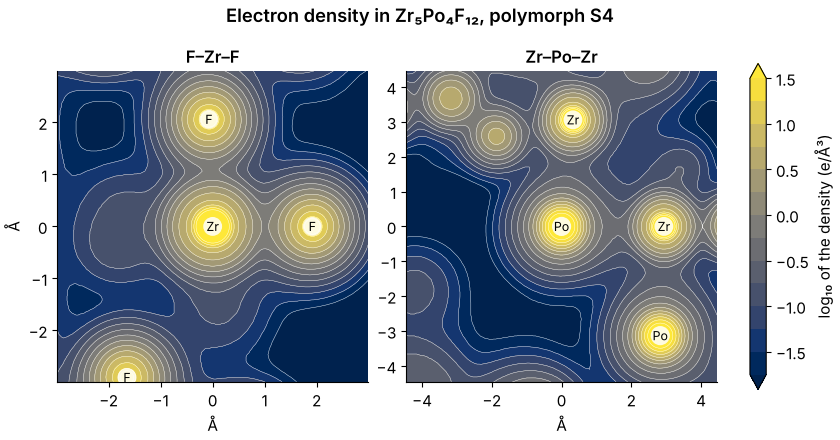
The density of all electrons in planes through F–Zr–F and Zr–Po–Zr, with contours a quarter of a decade apart. Atoms within 0.35 Å of a plane are labelled.

The electron localisation function, ELF, is near 1 where electrons pair, 0.5 in a uniform gas, and near 0 between closed shells. It was found from the smooth valence orbitals on a grid of 48×54×90 points, so it is only qualitative near a nucleus, and means nothing inside the cores. These are its values along the same lines.

| Share | Zr–F | Zr–Po | Zr–Zr |
| --- | --- | --- | --- |
| 0.25 | 0.85 | 0.83 | 0.30 |
| 0.30 | 0.86 | 0.61 | 0.07 |
| 0.35 | 0.81 | 0.35 | 0.04 |
| 0.40 | 0.64 | 0.29 | 0.08 |
| 0.45 | 0.39 | 0.42 | 0.14 |
| 0.50 | 0.25 | 0.62 | 0.17 |
| 0.55 | 0.29 | 0.67 | 0.14 |
| 0.60 | 0.49 | 0.59 | 0.08 |
| 0.65 | 0.70 | 0.55 | 0.04 |
| 0.70 | 0.80 | 0.52 | 0.07 |
| 0.75 | 0.80 | 0.36 | 0.30 |

| Pair | Mean ELF where the density is least |
| --- | --- |
| Zr–F | 0.15 |
| Zr–Po | 0.44 |
| Zr–Zr | 0.16 |

Its maxima above 0.6 that lie over 0.45 Å from every nucleus mark bonding pairs, lone pairs, or the closed outer shell of an anion or a cation. One this close to a heavy atom can lie inside its core. In a void with almost no density the function is unreliable. Those over 0.5 Å beyond the nearest atom's covalent radius aren't listed. This is the highest beside each site.

| Nearest site | ELF | Fractional position | Distance (Å) | Next nearest | Its distance (Å) |
| --- | --- | --- | --- | --- | --- |
| Zr5 | 0.89 | 0.562 0.019 0.033 | 0.61 | F14 | 1.50 |
| Zr2 | 0.89 | 0.062 0.889 0.267 | 0.59 | F10 | 1.68 |
| Zr3 | 0.89 | 0.771 0.370 0.233 | 0.59 | F19 | 1.77 |
| Zr9 | 0.89 | 0.458 0.056 0.478 | 0.61 | F17 | 1.59 |
| Zr6 | 0.89 | 0.333 0.000 0.733 | 0.63 | F15 | 1.84 |
| Zr4 | 0.89 | 0.979 0.019 0.522 | 0.59 | F21 | 1.95 |
| Zr1 | 0.89 | 0.833 0.000 0.733 | 0.61 | F21 | 1.89 |
| Zr7 | 0.89 | 0.625 0.778 0.244 | 0.61 | F1 | 1.59 |
| Zr8 | 0.89 | 0.312 0.315 0.211 | 0.61 | F13 | 2.04 |
| Zr10 | 0.88 | 0.062 0.074 0.978 | 0.59 | F20 | 2.04 |
| F1 | 0.86 | 0.729 0.630 0.144 | 0.52 | F14 | 2.23 |
| F22 | 0.86 | 0.250 0.074 0.256 | 0.54 | F10 | 2.21 |
| F18 | 0.86 | 0.688 0.074 0.256 | 0.54 | F10 | 2.22 |
| F20 | 0.86 | 0.375 0.889 0.000 | 0.53 | Zr10 | 2.29 |
| F8 | 0.86 | 0.875 0.889 0.000 | 0.53 | Zr10 | 2.28 |
| F7 | 0.86 | 0.708 0.593 0.378 | 0.51 | Zr7 | 2.41 |
| F5 | 0.85 | 0.771 0.963 0.389 | 0.54 | F18 | 2.25 |
| F12 | 0.85 | 0.229 0.907 0.400 | 0.57 | F17 | 2.23 |
| F23 | 0.85 | 0.396 0.704 0.244 | 0.56 | F13 | 2.15 |
| F2 | 0.85 | 0.042 0.407 0.333 | 0.57 | Zr3 | 2.29 |
| F24 | 0.85 | 0.917 0.704 0.244 | 0.54 | F13 | 2.15 |
| F4 | 0.85 | 0.562 0.259 0.500 | 0.57 | Zr9 | 2.33 |
| F3 | 0.85 | 0.083 0.241 0.489 | 0.51 | Zr9 | 2.28 |
| F19 | 0.85 | 0.500 0.426 0.322 | 0.54 | Zr8 | 2.27 |
| F9 | 0.85 | 0.812 0.333 0.422 | 0.55 | F7 | 2.24 |
| F13 | 0.85 | 0.271 0.593 0.189 | 0.53 | Zr8 | 2.25 |
| F17 | 0.85 | 0.542 0.833 0.422 | 0.57 | F7 | 2.13 |
| F21 | 0.85 | 0.771 0.222 0.633 | 0.56 | Zr4 | 2.31 |
| F15 | 0.85 | 0.333 0.222 0.656 | 0.56 | Zr9 | 2.36 |
| F6 | 0.85 | 0.125 0.611 0.422 | 0.55 | Zr2 | 2.40 |
| F16 | 0.85 | 0.333 0.315 0.411 | 0.56 | Zr9 | 2.21 |
| F10 | 0.85 | 0.000 0.093 0.222 | 0.54 | F11 | 2.02 |
| F11 | 0.85 | 0.146 0.833 0.122 | 0.53 | Zr10 | 2.15 |
| F14 | 0.85 | 0.625 0.870 0.111 | 0.52 | Zr5 | 2.12 |
| Po8 | 0.77 | 0.854 0.574 0.600 | 1.72 | F3 | 3.36 |
| Po4 | 0.75 | 0.375 0.593 0.600 | 1.55 | F4 | 3.40 |
| Po1 | 0.75 | 0.021 0.537 0.033 | 1.47 | F1 | 2.83 |
| Po5 | 0.74 | 0.562 0.537 0.033 | 1.46 | F1 | 2.84 |
| Po6 | 0.73 | 0.417 0.389 0.733 | 1.49 | F15 | 2.82 |
| Po2 | 0.73 | 0.958 0.389 0.756 | 1.46 | F15 | 2.92 |
| Po7 | 0.72 | 0.167 0.833 0.967 | 1.47 | Zr10 | 1.75 |
| Po3 | 0.72 | 0.667 0.833 0.967 | 1.49 | Zr5 | 1.79 |

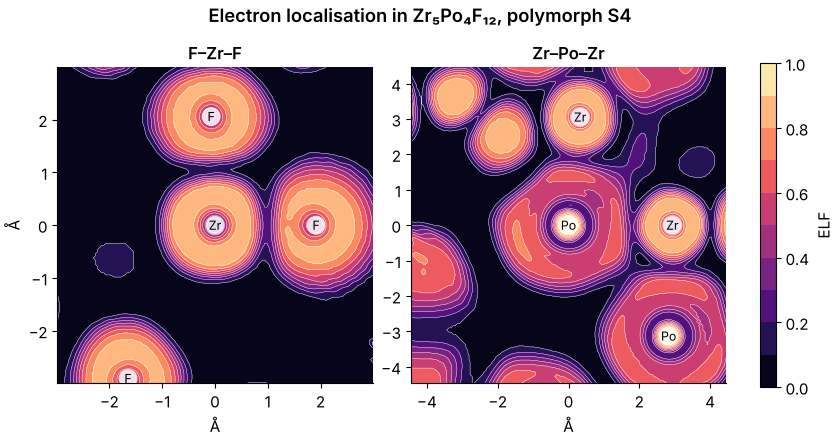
The electron localisation function of the valence electrons in planes through F–Zr–F and Zr–Po–Zr. Atoms within 0.35 Å of a plane are labelled, and values inside their cores mean nothing. Any specks or ragged edges where the density is low are numerical noise.

VASP averages an electron's electrostatic energy in the smooth density over a small sphere round each nucleus. Between atoms of one element, a lower energy tends to bind the core electrons more tightly. It isn't a core level, which also feels exchange and correlation, and the true shape of the atom's own shells inside its sphere. So calculated core levels can split by more or less. These are VASP's values in eV, with the atoms in order of atomic number.

```
 average (electrostatic) potential at core
       1-120.6202       2-120.8229       3-120.5526       4-120.5797       5-120.4299
       6-119.5616       7-120.3700       8-120.7181       9-120.6125      10-120.7881
      11-120.4354      12-120.4804      13-120.3992      14-121.0140      15-120.7588
      16-120.6907      17-121.2158      18-120.5369      19-120.8152      20-120.7230
      21-120.4213      22-120.5235      23-121.2348      24-121.2444      25-111.4670
      26-113.1726      27-113.2728      28-113.0464      29-112.1781      30-111.4261
      31-113.4275      32-113.1113      33-113.0303      34-112.3096      35 -64.0471
      36 -64.0287      37 -64.0463      38 -64.2069      39 -64.0343      40 -64.0719
      41 -64.0252      42 -64.2291
```

| Site | Energy at the core (eV) | Below the element's mean (eV) | Madelung potential of the Bader charges (V) | Of the nominal charges (V) |
| --- | --- | --- | --- | --- |
| Zr1 | -111.467 | -1.18 | -11.08 | -27.32 |
| Zr2 | -113.173 | +0.53 | -26.49 | -33.54 |
| Zr3 | -113.273 | +0.63 | -23.77 | -32.40 |
| Zr4 | -113.046 | +0.40 | -22.63 | -30.83 |
| Zr5 | -112.178 | -0.47 | -15.78 | -29.46 |
| Zr6 | -111.426 | -1.22 | -10.80 | -27.15 |
| Zr7 | -113.427 | +0.78 | -26.09 | -32.73 |
| Zr8 | -113.111 | +0.47 | -22.43 | -31.41 |
| Zr9 | -113.030 | +0.39 | -22.31 | -30.74 |
| Zr10 | -112.310 | -0.33 | -16.63 | -29.96 |
| Po1 | -64.047 | -0.04 | +6.46 | +13.09 |
| Po2 | -64.029 | -0.06 | +6.00 | +13.17 |
| Po3 | -64.046 | -0.04 | +5.34 | +12.41 |
| Po4 | -64.207 | +0.12 | +6.23 | +15.12 |
| Po5 | -64.034 | -0.05 | +6.34 | +12.92 |
| Po6 | -64.072 | -0.01 | +6.01 | +13.34 |
| Po7 | -64.025 | -0.06 | +5.23 | +12.22 |
| Po8 | -64.229 | +0.14 | +6.35 | +15.29 |
| F1 | -120.620 | -0.03 | +9.82 | +13.92 |
| F2 | -120.823 | +0.18 | +10.02 | +16.98 |
| F3 | -120.553 | -0.10 | +9.61 | +16.99 |
| F4 | -120.580 | -0.07 | +9.66 | +16.92 |
| F5 | -120.430 | -0.22 | +10.56 | +17.77 |
| F6 | -119.562 | -1.09 | +6.88 | +12.02 |
| F7 | -120.370 | -0.28 | +8.74 | +14.73 |
| F8 | -120.718 | +0.07 | +11.60 | +18.16 |
| F9 | -120.612 | -0.04 | +8.84 | +16.66 |
| F10 | -120.788 | +0.14 | +11.74 | +19.36 |
| F11 | -120.435 | -0.21 | +9.69 | +16.52 |
| F12 | -120.480 | -0.17 | +10.50 | +17.71 |
| F13 | -120.399 | -0.25 | +9.38 | +14.35 |
| F14 | -121.014 | +0.37 | +11.11 | +18.70 |
| F15 | -120.759 | +0.11 | +10.33 | +17.10 |
| F16 | -120.691 | +0.04 | +8.99 | +17.27 |
| F17 | -121.216 | +0.57 | +10.93 | +18.11 |
| F18 | -120.537 | -0.11 | +11.38 | +19.23 |
| F19 | -120.815 | +0.17 | +10.05 | +16.97 |
| F20 | -120.723 | +0.08 | +11.70 | +18.33 |
| F21 | -120.421 | -0.23 | +10.20 | +17.04 |
| F22 | -120.523 | -0.12 | +11.33 | +19.18 |
| F23 | -121.235 | +0.59 | +10.69 | +17.28 |
| F24 | -121.244 | +0.60 | +10.77 | +17.36 |

The Madelung potentials are Ewald sums over point charges at the other nuclei. A higher one binds electrons more tightly, but it leaves out the atom's own charge and the shapes of its neighbours, so it need not follow small shifts. Their energy, E = ½ Σ qV, is -8.58 eV per atom with the Bader charges and -21.98 with the nominal ones.

## Thermal expansion and heat capacity of polymorph S4

The potential here is PET-MAD (pet-mad-s v1.6.0), an open one that learned r²SCAN and covers these elements. It has no spin–orbit coupling, and no bar covers that. Po is given a mass of 208.98, and the heat and damage of radioactive decay are left out.

A harmonic crystal doesn't expand. A real one does because its frequencies change with strain, so that straining it can lower the phonons' free energy at the cost of some elastic energy. Two routes are taken. The first expands to first order about the static structure, which gives every direction. The second finds the least of the free energy over several volumes, which also gives the bulk modulus against temperature, but it keeps the static shape of the cell at each volume. Neither includes the change of frequency that the phonons' own amplitudes bring.

### Polymorph S4

The structure (P1, 42 atoms) was taken from DFT and relaxed again in PET-MAD, since phonons need a structure at rest in the forces that are used. Its volume went from 20.032 to 20.257 Å³ per atom, a change of 1.1%, and the furthest that an atom moved within the cell was 0.267 Å. The conventional cell is then a = 7.782, b = 8.417 and c = 14.576 Å, with α = 86.5°, β = 80.5° and γ = 64.6°.

The force constants come from moving each of the 42 atoms of the primitive cell by ±0.02 Å along three axes, in a supercell of 336 atoms whose shortest repeat is 19.5 Å. On a mesh of 10×8×4 wave vectors, which avoids Γ, the frequencies reach 19.21 THz and average 7.20 THz. The lowest is 0.17 THz, so none on this mesh is imaginary.

The softest interpolated modes were calculated again in supercells that hold their wave vectors, which are given in the conventional cell's reciprocal axes.

| q | Atoms in the supercell | Lowest mode as interpolated (THz) | Calculated directly (THz) |
| --- | --- | --- | --- |
| (0, 0, −1/8) | 336 | 0.08i | 0.08 |

The mesh's modes are spread as follows, per atom of the crystal. Each mode is divided among the elements by their shares of its kinetic energy.

| Frequency (THz) | All | F | Zr | Po |
| --- | --- | --- | --- | --- |
| 0.00 to 0.64 | 0.0168 | 0.0020 | 0.0044 | 0.0104 |
| 0.64 to 1.28 | 0.0737 | 0.0087 | 0.0176 | 0.0474 |
| 1.28 to 1.92 | 0.1780 | 0.0207 | 0.0317 | 0.1255 |
| 1.92 to 2.56 | 0.2436 | 0.0320 | 0.0339 | 0.1778 |
| 2.56 to 3.20 | 0.2054 | 0.0406 | 0.0444 | 0.1204 |
| 3.20 to 3.84 | 0.1451 | 0.0536 | 0.0529 | 0.0386 |
| 3.84 to 4.48 | 0.1543 | 0.0736 | 0.0651 | 0.0157 |
| 4.48 to 5.12 | 0.2202 | 0.0960 | 0.1068 | 0.0174 |
| 5.12 to 5.76 | 0.1778 | 0.0914 | 0.0756 | 0.0109 |
| 5.76 to 6.40 | 0.1362 | 0.0892 | 0.0440 | 0.0030 |
| 6.40 to 7.04 | 0.1103 | 0.0773 | 0.0315 | 0.0014 |
| 7.04 to 7.68 | 0.1493 | 0.1192 | 0.0288 | 0.0013 |
| 7.68 to 8.33 | 0.1253 | 0.0975 | 0.0272 | 0.0005 |
| 8.33 to 8.97 | 0.1097 | 0.0854 | 0.0240 | 0.0003 |
| 8.97 to 9.61 | 0.0777 | 0.0665 | 0.0110 | 0.0002 |
| 9.61 to 10.25 | 0.0857 | 0.0716 | 0.0140 | 0.0001 |
| 10.25 to 10.89 | 0.1190 | 0.0950 | 0.0239 | 0.0001 |
| 10.89 to 11.53 | 0.0774 | 0.0679 | 0.0095 | 0.0000 |
| 11.53 to 12.17 | 0.0565 | 0.0489 | 0.0077 | 0.0000 |
| 12.17 to 12.81 | 0.0807 | 0.0691 | 0.0115 | 0.0000 |
| 12.81 to 13.45 | 0.0903 | 0.0789 | 0.0114 | 0.0001 |
| 13.45 to 14.09 | 0.0600 | 0.0544 | 0.0055 | 0.0000 |
| 14.09 to 14.73 | 0.0735 | 0.0654 | 0.0080 | 0.0000 |
| 14.73 to 15.37 | 0.0460 | 0.0417 | 0.0042 | 0.0000 |
| 15.37 to 16.01 | 0.0686 | 0.0610 | 0.0076 | 0.0000 |
| 16.01 to 16.65 | 0.0476 | 0.0430 | 0.0045 | 0.0000 |
| 16.65 to 17.29 | 0.0238 | 0.0202 | 0.0037 | 0.0000 |
| 17.93 to 18.57 | 0.0185 | 0.0170 | 0.0015 | 0.0000 |
| 18.57 to 19.21 | 0.0292 | 0.0266 | 0.0026 | 0.0000 |

#### Heat capacity and entropy

With x = hν/kT, a mode adds k·x²eˣ/(eˣ − 1)² to the heat capacity, k[x/(eˣ − 1) − ln(1 − e⁻ˣ)] to the entropy, and hν/2 + kT ln(1 − e⁻ˣ) to the free energy. These are averaged over the mesh, and given per atom. The mean square frequency is 72.36 THz², which corresponds to a Debye temperature of (h/k)·√(5⟨ν²⟩/3) = 527 K.

| T (K) | Free energy (meV) | Energy (meV) | Entropy (k) | Cv (k) | Cv (J/(g K)) |
| --- | --- | --- | --- | --- | --- |
| 0 | 44.63 | 44.63 | 0.0000 | 0.0000 | 0.0000 |
| 30 | 44.50 | 44.94 | 0.1718 | 0.3524 | 0.0405 |
| 40 | 44.30 | 45.33 | 0.2995 | 0.5445 | 0.0625 |
| 50 | 43.98 | 45.88 | 0.4410 | 0.7291 | 0.0837 |
| 75 | 42.63 | 47.91 | 0.8169 | 1.1402 | 0.1310 |
| 100 | 40.46 | 50.74 | 1.1929 | 1.4781 | 0.1698 |
| 125 | 37.50 | 54.23 | 1.5532 | 1.7519 | 0.2012 |
| 150 | 33.78 | 58.25 | 1.8928 | 1.9714 | 0.2265 |
| 200 | 24.27 | 67.47 | 2.5063 | 2.2853 | 0.2625 |
| 250 | 12.30 | 77.78 | 3.0394 | 2.4853 | 0.2855 |
| 300 | −1.82 | 88.79 | 3.5049 | 2.6161 | 0.3005 |
| 350 | −17.82 | 100.26 | 3.9152 | 2.7047 | 0.3107 |
| 400 | −35.49 | 112.06 | 4.2807 | 2.7667 | 0.3178 |
| 450 | −54.66 | 124.08 | 4.6093 | 2.8116 | 0.3230 |
| 500 | −75.17 | 136.27 | 4.9073 | 2.8449 | 0.3268 |
| 600 | −119.77 | 161.00 | 5.4303 | 2.8900 | 0.3320 |
| 700 | −168.55 | 186.03 | 5.8781 | 2.9181 | 0.3352 |
| 800 | −220.92 | 211.26 | 6.2691 | 2.9367 | 0.3373 |
| 900 | −276.46 | 236.63 | 6.6157 | 2.9497 | 0.3388 |
| 1000 | −334.84 | 262.09 | 6.9270 | 2.9591 | 0.3399 |

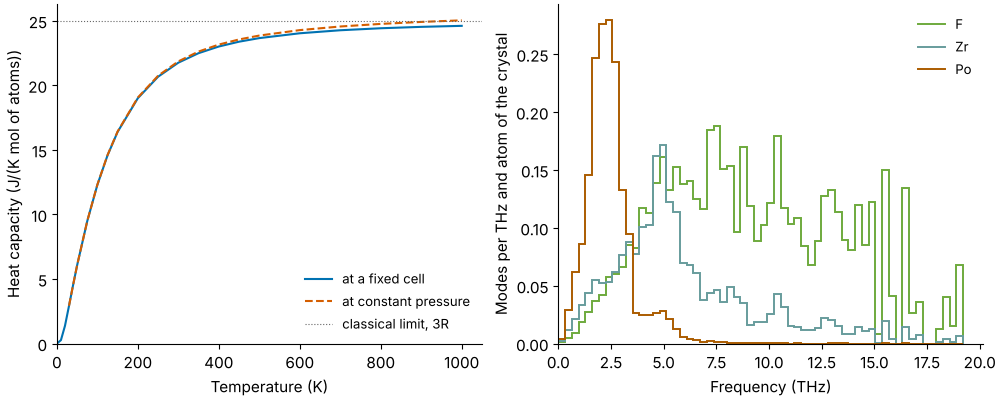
The lattice's heat capacity in S4 (left), and the density of the phonons from which it comes, divided among the elements by their shares of each mode's kinetic energy (right).

#### Stiffness

The cell was strained by ±0.6% in each of the six Voigt directions, with shears as engineering strains, and its atoms were relaxed each time. x, y and z are the Cartesian axes in which the conventional cell's unit vectors are a = (−1.000, −0.023, −0.017), b = (−0.449, 0.893, −0.001), c = (−0.147, −0.007, −0.989). Stresses are in GPa, and positive in tension.

| Strain | xx | yy | zz | yz | xz | xy | Energy (meV/atom) | Largest shift (Å) |
| --- | --- | --- | --- | --- | --- | --- | --- | --- |
| +xx | 0.860 | 0.066 | 0.066 | 0.003 | 0.021 | 0.052 | 0.327 | 0.024 |
| −xx | −0.872 | −0.071 | −0.074 | −0.003 | −0.025 | −0.059 | 0.330 | 0.026 |
| +yy | 0.071 | 0.472 | 0.144 | 0.003 | 0.015 | 0.000 | 0.179 | 0.025 |
| −yy | −0.067 | −0.484 | −0.150 | −0.005 | −0.017 | −0.007 | 0.182 | 0.027 |
| +zz | 0.067 | 0.144 | 0.471 | 0.029 | −0.010 | −0.002 | 0.179 | 0.027 |
| −zz | −0.073 | −0.150 | −0.477 | −0.031 | 0.009 | 0.000 | 0.179 | 0.028 |
| +yz | 0.003 | 0.006 | 0.031 | 0.033 | −0.011 | 0.000 | 0.012 | 0.021 |
| −yz | −0.002 | −0.004 | −0.030 | −0.033 | 0.010 | −0.001 | 0.012 | 0.021 |
| +xz | 0.024 | 0.015 | −0.008 | −0.010 | 0.119 | −0.027 | 0.044 | 0.016 |
| −xz | −0.022 | −0.016 | 0.011 | 0.010 | −0.111 | 0.029 | 0.043 | 0.019 |
| +xy | 0.057 | 0.007 | −0.001 | 0.001 | −0.027 | 0.058 | 0.022 | 0.017 |
| −xy | −0.054 | −0.005 | 0.002 | −0.001 | 0.028 | −0.059 | 0.023 | 0.018 |

Each column of the stiffness is the difference between two such stresses over 0.012. So C₁₁ = (0.860 − (−0.872))/0.012 = 144.3 GPa. Making the matrix symmetric and giving it the relaxed structure's symmetry changes no entry by more than 0.2 GPa.

| C (GPa) | xx | yy | zz | yz | xz | xy |
| --- | --- | --- | --- | --- | --- | --- |
| xx | 144.3 | 11.4 | 11.7 | 0.5 | 3.8 | 9.2 |
| yy | 11.4 | 79.7 | 24.5 | 0.8 | 2.7 | 0.8 |
| zz | 11.7 | 24.5 | 79.0 | 5.0 | −1.6 | −0.2 |
| yz | 0.5 | 0.8 | 5.0 | 5.5 | −1.7 | 0.1 |
| xz | 3.8 | 2.7 | −1.6 | −1.7 | 19.2 | −4.6 |
| xy | 9.2 | 0.8 | −0.2 | 0.1 | −4.6 | 9.7 |

Its least eigenvalue is 4.9 GPa, so it resists every strain. Its inverse is the compliance S, and one over the sum of S's upper left nine entries is the static bulk modulus under even pressure, 40.4 GPa.

#### Grüneisen parameters

The force constants were calculated again in each of the twelve strained cells. A mode with eigenvector e and angular frequency ω then has γᵢ = −⟨e|∂D/∂εᵢ|e⟩/(2ω²) = −∂ln ω/∂εᵢ, where D is the dynamical matrix, and its volume parameter is the mean of γ along x, y and z. The optical modes at Γ are these. Modes within 0.005 THz share their mean. No separate long-range electric term is added to the phonons, so the splitting of longitudinal from transverse optical modes is missing at Γ and rough near it.

| Mode | THz | Mostly | γ xx | γ yy | γ zz | γ volume |
| --- | --- | --- | --- | --- | --- | --- |
| 4 | 1.10 | Po 42% | −0.53 | 0.03 | −2.33 | −0.94 |
| 5 | 1.16 | Po 67% | 0.21 | 0.87 | 0.01 | 0.37 |
| 6 | 1.20 | Po 65% | −0.51 | 0.10 | 1.16 | 0.25 |
| 7 | 1.30 | Po 55% | 0.13 | 0.70 | 0.27 | 0.37 |
| 8 | 1.61 | Po 51% | −0.26 | 0.01 | −1.20 | −0.48 |
| 9 | 1.67 | Po 73% | 0.90 | 0.88 | 1.36 | 1.05 |
| 10 | 1.79 | Po 80% | 0.15 | −0.02 | −0.54 | −0.14 |
| 11 | 1.83 | Po 90% | −0.75 | −0.24 | 3.07 | 0.69 |
| 12 | 1.86 | Po 81% | 0.71 | −0.03 | 0.19 | 0.29 |
| 13 | 1.91 | Po 66% | 0.37 | −0.39 | −0.82 | −0.28 |
| 14 | 2.03 | Po 73% | −0.51 | 0.36 | 2.68 | 0.84 |
| 15 | 2.11 | Po 75% | 0.67 | 0.64 | −0.77 | 0.18 |
| 16 | 2.20 | Po 71% | 0.86 | 0.08 | 1.28 | 0.74 |
| 17 | 2.21 | Po 54% | −0.51 | −0.03 | −0.87 | −0.47 |
| 18 | 2.24 | Po 65% | 0.09 | 0.00 | 0.19 | 0.09 |
| 19 | 2.38 | Po 65% | 1.06 | 0.13 | 0.11 | 0.43 |
| 20 | 2.41 | Po 65% | 0.39 | 0.01 | 1.06 | 0.49 |
| 21 | 2.49 | Po 71% | 0.61 | 0.04 | 1.02 | 0.56 |
| 22 | 2.51 | Po 71% | 0.95 | −0.33 | 0.96 | 0.53 |
| 23 | 2.57 | Po 72% | 0.80 | 0.18 | 0.91 | 0.63 |
| 24 | 2.57 | Po 80% | 0.80 | 0.18 | 0.91 | 0.63 |
| 25 | 2.69 | Po 67% | 1.01 | −0.14 | −0.27 | 0.20 |
| 26 | 2.71 | Po 67% | 0.05 | 0.10 | 0.59 | 0.25 |
| 27 | 2.74 | Po 53% | 0.80 | 0.11 | 0.58 | 0.50 |
| 28 | 2.78 | Po 87% | 0.92 | −0.09 | 0.79 | 0.54 |
| 29 | 2.96 | Zr 41% | 0.37 | 0.80 | 0.36 | 0.51 |
| 30 | 3.10 | Po 52% | −0.08 | −0.20 | 0.55 | 0.09 |
| 31 | 3.11 | Zr 41% | 0.35 | 0.60 | −0.23 | 0.24 |
| 32 | 3.17 | Po 45% | 0.50 | 0.36 | 0.96 | 0.61 |
| 33 | 3.28 | Po 35% | 0.23 | −0.70 | 0.04 | −0.14 |
| 34 | 3.35 | Po 71% | 0.32 | 0.42 | 0.80 | 0.52 |
| 35 | 3.52 | F 46% | 0.60 | −0.70 | −0.19 | −0.10 |
| 36 | 3.73 | F 57% | 0.66 | 0.57 | 0.40 | 0.54 |
| 37 | 3.77 | F 60% | −0.50 | 0.78 | 1.04 | 0.44 |
| 38 | 3.86 | F 58% | −0.26 | 0.25 | −0.20 | −0.07 |
| 39 | 3.97 | Zr 55% | −0.25 | 1.25 | 0.93 | 0.64 |
| 40 | 4.08 | Zr 64% | −0.25 | 1.10 | 0.94 | 0.60 |
| 41 | 4.18 | Zr 70% | 0.23 | 0.55 | 0.57 | 0.45 |
| 42 | 4.37 | F 55% | 0.22 | 0.31 | 0.79 | 0.44 |
| 43 | 4.43 | F 69% | −0.12 | 0.51 | 0.53 | 0.31 |
| 44 | 4.50 | Zr 53% | −0.35 | 1.38 | −0.42 | 0.20 |
| 45 | 4.71 | Zr 83% | 1.04 | 0.14 | 1.82 | 1.00 |
| 46 | 4.72 | F 56% | 0.09 | 0.99 | 0.74 | 0.60 |
| 47 | 4.79 | Zr 53% | 0.70 | 0.10 | 0.67 | 0.49 |
| 48 | 4.84 | F 53% | −0.40 | −0.07 | 0.56 | 0.03 |
| 49 | 4.90 | Zr 49% | 0.36 | 0.41 | 0.68 | 0.48 |
| 50 | 5.02 | Zr 48% | 0.62 | 0.66 | 0.81 | 0.70 |
| 51 | 5.06 | Zr 54% | 0.59 | 0.28 | 0.99 | 0.62 |
| 52 | 5.09 | F 52% | 0.66 | −0.21 | 0.47 | 0.31 |
| 53 | 5.11 | F 50% | −0.42 | −0.02 | 0.94 | 0.17 |
| 54 | 5.24 | F 58% | 0.88 | 0.20 | 1.06 | 0.71 |
| 55 | 5.31 | F 69% | 1.44 | 0.58 | 0.68 | 0.90 |
| 56 | 5.47 | F 57% | 0.70 | 0.27 | 0.61 | 0.53 |
| 57 | 5.60 | Zr 56% | 1.14 | 0.51 | 0.75 | 0.80 |
| 58 | 5.67 | F 60% | 0.58 | 0.07 | 0.54 | 0.40 |
| 59 | 5.72 | F 70% | 1.89 | −0.05 | 0.31 | 0.72 |
| 60 | 5.82 | F 69% | 0.26 | 0.31 | 0.07 | 0.21 |
| 61 | 5.95 | F 56% | 0.56 | 0.74 | 0.64 | 0.64 |
| 62 | 6.14 | F 78% | 0.67 | 0.25 | 0.46 | 0.46 |
| 63 | 6.17 | F 72% | 0.36 | 0.35 | 0.65 | 0.45 |
| 64 | 6.23 | F 64% | −0.01 | 0.48 | 1.03 | 0.50 |
| 65 | 6.37 | Zr 50% | −0.22 | 0.59 | 0.92 | 0.43 |
| 66 | 6.48 | F 50% | −0.25 | 0.90 | 1.22 | 0.62 |
| 67 | 6.57 | F 74% | 0.35 | 0.29 | 0.60 | 0.41 |
| 68 | 6.63 | F 70% | 0.38 | 1.03 | 0.44 | 0.62 |
| 69 | 6.88 | F 76% | 0.65 | 0.48 | 0.31 | 0.48 |
| 70 | 6.99 | F 83% | −0.04 | −0.74 | 1.05 | 0.09 |
| 71 | 7.10 | F 81% | −0.25 | 0.34 | 1.11 | 0.40 |
| 72 | 7.14 | F 78% | 0.48 | 0.00 | 0.55 | 0.34 |
| 73 | 7.22 | F 81% | −0.23 | −0.46 | 1.10 | 0.14 |
| 74 | 7.42 | F 76% | 0.40 | 0.84 | 0.41 | 0.55 |
| 75 | 7.47 | F 87% | 0.72 | 0.47 | 0.65 | 0.61 |
| 76 | 7.56 | F 85% | 0.83 | 1.18 | 0.28 | 0.76 |
| 77 | 7.61 | F 80% | 0.24 | 0.96 | 0.33 | 0.51 |
| 78 | 7.74 | F 85% | 0.41 | 0.71 | 0.26 | 0.46 |
| 79 | 8.03 | F 78% | 0.92 | 0.45 | 0.57 | 0.65 |
| 80 | 8.04 | F 62% | 0.25 | 0.67 | 1.31 | 0.74 |
| 81 | 8.13 | F 75% | 0.16 | 1.22 | 0.64 | 0.68 |
| 82 | 8.31 | F 72% | 0.85 | 0.45 | 0.52 | 0.61 |
| 83 | 8.49 | F 79% | 1.29 | 1.08 | 0.45 | 0.94 |
| 84 | 8.64 | F 85% | 0.40 | 0.99 | 0.66 | 0.68 |
| 85 | 8.86 | F 83% | 0.23 | 0.49 | 0.71 | 0.48 |
| 86 | 8.99 | F 86% | 0.14 | 1.38 | 1.14 | 0.88 |
| 87 | 9.04 | F 89% | 0.91 | 0.54 | 0.59 | 0.68 |
| 88 | 9.18 | F 87% | 0.67 | 0.69 | 0.41 | 0.59 |
| 89 | 9.55 | F 81% | 1.47 | 0.42 | 0.54 | 0.81 |
| 90 | 9.58 | F 83% | 1.16 | 0.09 | 0.34 | 0.53 |
| 91 | 9.76 | F 88% | 0.68 | 1.34 | 0.12 | 0.71 |
| 92 | 10.02 | F 80% | 1.18 | 0.90 | 0.33 | 0.80 |
| 93 | 10.15 | F 84% | 1.57 | 0.35 | 0.35 | 0.76 |
| 94 | 10.39 | F 85% | 0.32 | 0.81 | 0.27 | 0.47 |
| 95 | 10.56 | F 79% | 0.79 | 1.02 | 0.44 | 0.75 |
| 96 | 10.60 | F 68% | 1.82 | 0.35 | 0.35 | 0.84 |
| 97 | 10.75 | F 78% | 1.11 | 0.66 | 0.47 | 0.74 |
| 98 | 10.76 | F 72% | 1.98 | 0.12 | 0.33 | 0.81 |
| 99 | 10.97 | F 88% | 1.17 | 1.17 | 0.37 | 0.91 |
| 100 | 11.20 | F 89% | 0.70 | 1.57 | 0.78 | 1.02 |
| 101 | 11.46 | F 92% | 0.86 | 1.15 | 0.81 | 0.94 |
| 102 | 11.50 | F 93% | 0.90 | 1.12 | 1.04 | 1.02 |
| 103 | 12.10 | F 84% | 1.02 | 1.15 | 0.73 | 0.97 |
| 104 | 12.51 | F 90% | 0.73 | 1.58 | 0.31 | 0.87 |
| 105 | 12.57 | F 70% | 0.91 | 0.68 | 0.28 | 0.62 |
| 106 | 12.68 | F 85% | 1.28 | 1.38 | 0.32 | 0.99 |
| 107 | 12.84 | F 90% | 3.17 | −0.26 | 1.49 | 1.47 |
| 108 | 12.97 | F 83% | 1.12 | 1.40 | 0.25 | 0.92 |
| 109 | 13.03 | F 87% | 2.26 | 0.51 | 0.85 | 1.21 |
| 110 | 13.14 | F 82% | 1.83 | 0.82 | 0.70 | 1.12 |
| 111 | 13.40 | F 92% | 1.04 | 0.98 | 0.86 | 0.96 |
| 112 | 13.65 | F 93% | 0.89 | 2.18 | 0.54 | 1.20 |
| 113 | 13.94 | F 89% | 1.48 | 0.22 | −0.03 | 0.56 |
| 114 | 14.07 | F 91% | 0.91 | 0.30 | 0.42 | 0.54 |
| 115 | 14.27 | F 89% | 1.18 | 0.86 | 0.44 | 0.83 |
| 116 | 14.65 | F 89% | 0.80 | 0.64 | 1.21 | 0.89 |
| 117 | 14.70 | F 91% | 0.04 | 0.86 | 0.34 | 0.41 |
| 118 | 14.97 | F 91% | 0.71 | 0.75 | 1.00 | 0.82 |
| 119 | 15.26 | F 91% | 0.35 | 1.36 | 0.65 | 0.79 |
| 120 | 15.48 | F 87% | 0.92 | 0.45 | 1.03 | 0.80 |
| 121 | 15.59 | F 89% | 2.84 | 0.70 | 0.42 | 1.32 |
| 122 | 16.40 | F 91% | 1.12 | 0.66 | 0.57 | 0.78 |
| 123 | 16.53 | F 86% | 0.52 | 0.35 | 1.19 | 0.69 |
| 124 | 16.75 | F 94% | 1.03 | 0.94 | 0.36 | 0.78 |
| 125 | 18.15 | F 92% | 0.45 | 0.61 | 0.52 | 0.53 |
| 126 | 19.18 | F 93% | 0.86 | 0.51 | 0.14 | 0.50 |

Over the whole mesh, with the branches numbered by frequency at each wave vector:

| Branch | Range (THz) | Mean γ | Its standard deviation | Heat capacity at 300 K (k) | Mostly |
| --- | --- | --- | --- | --- | --- |
| 1 | 0.17 to 1.06 | −1.50 | 1.96 | 0.999 | Po 64% |
| 2 | 0.30 to 1.17 | −1.04 | 1.25 | 0.998 | Po 65% |
| 3 | 0.37 to 1.29 | −0.88 | 1.36 | 0.998 | Po 64% |
| 4 | 0.94 to 1.38 | −0.16 | 0.81 | 0.997 | Po 65% |
| 5 | 1.07 to 1.50 | −0.11 | 0.58 | 0.996 | Po 65% |
| 6 | 1.25 to 1.59 | −0.24 | 0.57 | 0.995 | Po 67% |
| 7 | 1.38 to 1.66 | 0.23 | 0.42 | 0.995 | Po 69% |
| 8 | 1.58 to 1.74 | 0.09 | 0.54 | 0.994 | Po 70% |
| 9 | 1.67 to 1.81 | 0.32 | 0.41 | 0.994 | Po 71% |
| 10 | 1.74 to 1.88 | 0.32 | 0.36 | 0.993 | Po 74% |
| 11 | 1.81 to 1.96 | 0.46 | 0.30 | 0.992 | Po 75% |
| 12 | 1.86 to 2.03 | 0.32 | 0.27 | 0.992 | Po 75% |
| 13 | 1.90 to 2.10 | 0.46 | 0.33 | 0.991 | Po 77% |
| 14 | 1.94 to 2.17 | 0.44 | 0.25 | 0.991 | Po 75% |
| 15 | 1.98 to 2.24 | 0.27 | 0.27 | 0.990 | Po 74% |
| 16 | 2.11 to 2.29 | 0.32 | 0.28 | 0.990 | Po 75% |
| 17 | 2.17 to 2.37 | 0.42 | 0.24 | 0.989 | Po 73% |
| 18 | 2.23 to 2.45 | 0.29 | 0.27 | 0.988 | Po 67% |
| 19 | 2.28 to 2.52 | 0.38 | 0.19 | 0.988 | Po 70% |
| 20 | 2.36 to 2.55 | 0.38 | 0.19 | 0.987 | Po 71% |
| 21 | 2.43 to 2.58 | 0.42 | 0.18 | 0.987 | Po 74% |
| 22 | 2.47 to 2.65 | 0.50 | 0.23 | 0.986 | Po 71% |
| 23 | 2.53 to 2.71 | 0.47 | 0.21 | 0.986 | Po 65% |
| 24 | 2.57 to 2.76 | 0.55 | 0.17 | 0.985 | Po 69% |
| 25 | 2.65 to 2.84 | 0.59 | 0.23 | 0.984 | Po 69% |
| 26 | 2.71 to 2.96 | 0.50 | 0.24 | 0.983 | Po 63% |
| 27 | 2.74 to 3.04 | 0.45 | 0.20 | 0.982 | Po 59% |
| 28 | 2.79 to 3.16 | 0.37 | 0.30 | 0.981 | Po 51% |
| 29 | 2.90 to 3.25 | 0.26 | 0.21 | 0.980 | Po 42% |
| 30 | 3.01 to 3.35 | 0.29 | 0.18 | 0.979 | Po 43% |
| 31 | 3.13 to 3.43 | 0.18 | 0.31 | 0.978 | Po 39% |
| 32 | 3.16 to 3.48 | 0.13 | 0.26 | 0.977 | Po 36% |
| 33 | 3.25 to 3.58 | 0.29 | 0.23 | 0.976 | Po 36% |
| 34 | 3.33 to 3.70 | 0.26 | 0.25 | 0.974 | Zr 37% |
| 35 | 3.42 to 3.76 | 0.30 | 0.21 | 0.973 | Zr 44% |
| 36 | 3.63 to 3.93 | 0.24 | 0.17 | 0.970 | Zr 45% |
| 37 | 3.75 to 4.01 | 0.29 | 0.14 | 0.969 | F 52% |
| 38 | 3.83 to 4.08 | 0.27 | 0.21 | 0.967 | F 57% |
| 39 | 3.91 to 4.17 | 0.32 | 0.25 | 0.966 | F 52% |
| 40 | 4.05 to 4.25 | 0.54 | 0.11 | 0.964 | Zr 54% |
| 41 | 4.17 to 4.33 | 0.38 | 0.14 | 0.962 | Zr 46% |
| 42 | 4.30 to 4.47 | 0.33 | 0.20 | 0.960 | F 53% |
| 43 | 4.42 to 4.53 | 0.44 | 0.13 | 0.959 | F 50% |
| 44 | 4.49 to 4.62 | 0.51 | 0.17 | 0.957 | Zr 47% |
| 45 | 4.58 to 4.71 | 0.68 | 0.14 | 0.955 | Zr 52% |
| 46 | 4.64 to 4.73 | 0.63 | 0.20 | 0.954 | Zr 53% |
| 47 | 4.70 to 4.82 | 0.59 | 0.18 | 0.953 | Zr 50% |
| 48 | 4.77 to 4.87 | 0.61 | 0.22 | 0.952 | Zr 48% |
| 49 | 4.83 to 4.95 | 0.59 | 0.17 | 0.951 | Zr 49% |
| 50 | 4.88 to 5.02 | 0.59 | 0.12 | 0.949 | Zr 48% |
| 51 | 4.95 to 5.08 | 0.52 | 0.12 | 0.948 | F 46% |
| 52 | 5.03 to 5.15 | 0.53 | 0.15 | 0.947 | Zr 46% |
| 53 | 5.09 to 5.23 | 0.57 | 0.10 | 0.945 | Zr 48% |
| 54 | 5.17 to 5.31 | 0.58 | 0.12 | 0.944 | F 53% |
| 55 | 5.20 to 5.39 | 0.65 | 0.13 | 0.942 | F 52% |
| 56 | 5.32 to 5.54 | 0.69 | 0.09 | 0.940 | F 46% |
| 57 | 5.40 to 5.61 | 0.63 | 0.18 | 0.938 | F 47% |
| 58 | 5.54 to 5.69 | 0.52 | 0.11 | 0.936 | F 59% |
| 59 | 5.62 to 5.79 | 0.52 | 0.11 | 0.934 | F 59% |
| 60 | 5.68 to 5.93 | 0.49 | 0.12 | 0.931 | F 55% |
| 61 | 5.73 to 6.04 | 0.47 | 0.15 | 0.930 | F 62% |
| 62 | 5.88 to 6.12 | 0.56 | 0.12 | 0.927 | F 70% |
| 63 | 6.00 to 6.17 | 0.54 | 0.11 | 0.924 | F 71% |
| 64 | 6.14 to 6.30 | 0.58 | 0.18 | 0.921 | F 70% |
| 65 | 6.24 to 6.43 | 0.56 | 0.14 | 0.919 | F 62% |
| 66 | 6.36 to 6.56 | 0.44 | 0.12 | 0.916 | F 61% |
| 67 | 6.43 to 6.66 | 0.52 | 0.11 | 0.913 | F 66% |
| 68 | 6.57 to 6.80 | 0.59 | 0.13 | 0.910 | F 72% |
| 69 | 6.82 to 6.98 | 0.52 | 0.10 | 0.905 | F 72% |
| 70 | 6.90 to 7.13 | 0.35 | 0.11 | 0.902 | F 79% |
| 71 | 6.99 to 7.21 | 0.34 | 0.11 | 0.899 | F 78% |
| 72 | 7.10 to 7.25 | 0.32 | 0.13 | 0.897 | F 81% |
| 73 | 7.19 to 7.41 | 0.42 | 0.11 | 0.893 | F 81% |
| 74 | 7.33 to 7.49 | 0.48 | 0.12 | 0.891 | F 76% |
| 75 | 7.41 to 7.57 | 0.57 | 0.11 | 0.888 | F 80% |
| 76 | 7.54 to 7.73 | 0.50 | 0.11 | 0.884 | F 82% |
| 77 | 7.60 to 7.84 | 0.52 | 0.08 | 0.882 | F 83% |
| 78 | 7.75 to 7.93 | 0.49 | 0.08 | 0.878 | F 81% |
| 79 | 7.94 to 8.06 | 0.60 | 0.07 | 0.874 | F 74% |
| 80 | 8.04 to 8.16 | 0.74 | 0.09 | 0.871 | F 79% |
| 81 | 8.13 to 8.24 | 0.72 | 0.07 | 0.869 | F 75% |
| 82 | 8.23 to 8.42 | 0.75 | 0.07 | 0.864 | F 69% |
| 83 | 8.44 to 8.62 | 0.76 | 0.11 | 0.858 | F 71% |
| 84 | 8.61 to 8.75 | 0.73 | 0.10 | 0.854 | F 79% |
| 85 | 8.70 to 8.90 | 0.56 | 0.06 | 0.849 | F 85% |
| 86 | 8.86 to 8.99 | 0.68 | 0.12 | 0.846 | F 84% |
| 87 | 8.98 to 9.15 | 0.66 | 0.10 | 0.842 | F 88% |
| 88 | 9.18 to 9.34 | 0.58 | 0.05 | 0.836 | F 88% |
| 89 | 9.45 to 9.59 | 0.68 | 0.04 | 0.827 | F 82% |
| 90 | 9.57 to 9.67 | 0.64 | 0.04 | 0.824 | F 84% |
| 91 | 9.76 to 10.07 | 0.77 | 0.08 | 0.816 | F 84% |
| 92 | 9.96 to 10.14 | 0.66 | 0.06 | 0.810 | F 84% |
| 93 | 10.07 to 10.36 | 0.77 | 0.10 | 0.805 | F 82% |
| 94 | 10.19 to 10.43 | 0.73 | 0.14 | 0.801 | F 81% |
| 95 | 10.32 to 10.56 | 0.78 | 0.08 | 0.797 | F 79% |
| 96 | 10.38 to 10.64 | 0.77 | 0.05 | 0.794 | F 76% |
| 97 | 10.50 to 10.75 | 0.74 | 0.06 | 0.790 | F 81% |
| 98 | 10.73 to 11.05 | 0.80 | 0.08 | 0.783 | F 81% |
| 99 | 10.93 to 11.16 | 0.88 | 0.05 | 0.777 | F 86% |
| 100 | 11.15 to 11.32 | 1.05 | 0.06 | 0.770 | F 89% |
| 101 | 11.41 to 11.56 | 1.01 | 0.06 | 0.760 | F 89% |
| 102 | 11.50 to 11.68 | 0.96 | 0.04 | 0.757 | F 89% |
| 103 | 11.68 to 12.11 | 0.85 | 0.08 | 0.744 | F 83% |
| 104 | 11.96 to 12.49 | 0.80 | 0.06 | 0.734 | F 87% |
| 105 | 12.26 to 12.60 | 0.90 | 0.09 | 0.728 | F 83% |
| 106 | 12.46 to 12.71 | 0.86 | 0.07 | 0.720 | F 88% |
| 107 | 12.64 to 12.88 | 1.11 | 0.13 | 0.715 | F 86% |
| 108 | 12.87 to 13.01 | 1.23 | 0.09 | 0.708 | F 86% |
| 109 | 13.02 to 13.20 | 1.05 | 0.09 | 0.703 | F 87% |
| 110 | 13.10 to 13.38 | 1.06 | 0.20 | 0.696 | F 88% |
| 111 | 13.38 to 13.61 | 1.08 | 0.11 | 0.689 | F 90% |
| 112 | 13.57 to 13.82 | 1.05 | 0.21 | 0.680 | F 91% |
| 113 | 13.88 to 14.04 | 0.61 | 0.12 | 0.670 | F 91% |
| 114 | 14.07 to 14.34 | 0.64 | 0.12 | 0.662 | F 89% |
| 115 | 14.27 to 14.42 | 0.84 | 0.09 | 0.656 | F 89% |
| 116 | 14.48 to 14.69 | 0.76 | 0.09 | 0.647 | F 88% |
| 117 | 14.70 to 14.80 | 0.52 | 0.16 | 0.641 | F 91% |
| 118 | 14.80 to 15.02 | 0.96 | 0.15 | 0.635 | F 90% |
| 119 | 15.27 to 15.52 | 0.76 | 0.06 | 0.616 | F 87% |
| 120 | 15.44 to 15.70 | 0.96 | 0.13 | 0.611 | F 89% |
| 121 | 15.59 to 15.90 | 0.96 | 0.18 | 0.605 | F 91% |
| 122 | 16.40 to 16.50 | 0.75 | 0.03 | 0.579 | F 90% |
| 123 | 16.47 to 16.58 | 0.79 | 0.08 | 0.576 | F 91% |
| 124 | 16.75 to 17.20 | 0.59 | 0.08 | 0.558 | F 85% |
| 125 | 18.15 to 18.62 | 0.80 | 0.13 | 0.508 | F 92% |
| 126 | 19.15 to 19.21 | 0.43 | 0.04 | 0.481 | F 91% |

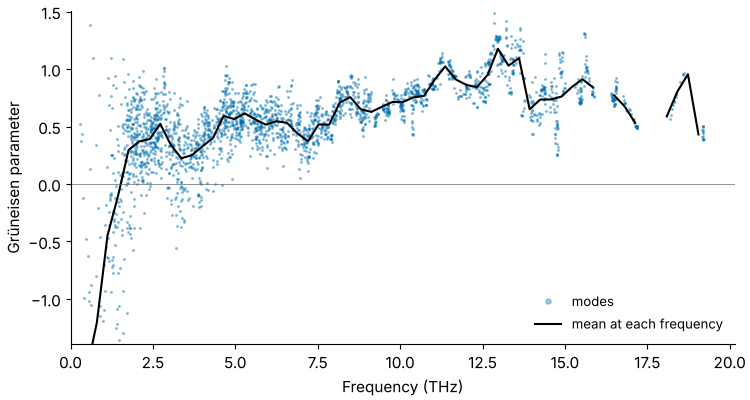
The volume Grüneisen parameters of 2,500 modes of S4 picked at random from the mesh, of which 20 lie outside the plot. A positive one softens as the crystal swells. Modes with a negative one hold 7.3% of the heat capacity at 300 K.

#### Expansion to first order

Warming at a fixed cell builds up a thermal pressure, positive in compression, whose slope with temperature is Σ c·γᵢ/V over the modes, where c is a mode's heat capacity. Letting the cell yield turns that into α = S·Σ c·γ/V. At 300 K, Cv = 2.6161 k per atom and V = 20.257 Å³ per atom, so Cv/V = 1.7830 MPa/K.

| Direction | γ, weighted by heat capacity | Thermal pressure's slope (MPa/K) | α (10⁻⁶/K) |
| --- | --- | --- | --- |
| xx | 0.563 | 1.004 | 5.89 |
| yy | 0.356 | 0.635 | 4.65 |
| zz | 0.563 | 1.004 | 9.73 |
| yz | 0.064 | 0.115 | 4.86 |
| xz | −0.212 | −0.379 | −18.80 |
| xy | 0.114 | 0.204 | 6.23 |

The first three add up to a volume coefficient of 20.3×10⁻⁶/K, and the shears are engineering strains. The tensor's principal values are −3.7, 6.5, 17.4×10⁻⁶/K. Zero-point motion alone swells the static cell by 0.55% in volume. The heat capacity at constant pressure adds T·V·α·C·α, which is 0.0121 k per atom at 300 K.

| T (K) | γ = αBV/Cv | α along a (10⁻⁶/K) | along b | along c | α volume | Volume over the static one (%) | Cp (J/(K mol of atoms)) |
| --- | --- | --- | --- | --- | --- | --- | --- |
| 30 | 0.034 | 0.13 | −2.42 | 0.01 | 0.20 | 0.545 | 2.931 |
| 40 | 0.134 | 0.43 | −2.34 | 0.37 | 1.24 | 0.546 | 4.529 |
| 50 | 0.196 | 0.75 | −2.05 | 0.78 | 2.42 | 0.547 | 6.065 |
| 75 | 0.285 | 1.53 | −1.16 | 1.91 | 5.49 | 0.557 | 9.488 |
| 100 | 0.337 | 2.29 | −0.41 | 2.98 | 8.40 | 0.575 | 12.304 |
| 125 | 0.372 | 3.00 | 0.22 | 3.90 | 11.00 | 0.599 | 14.589 |
| 150 | 0.397 | 3.62 | 0.74 | 4.66 | 13.22 | 0.629 | 16.423 |
| 200 | 0.429 | 4.60 | 1.53 | 5.76 | 16.57 | 0.705 | 19.054 |
| 250 | 0.448 | 5.26 | 2.04 | 6.48 | 18.79 | 0.793 | 20.740 |
| 300 | 0.459 | 5.71 | 2.38 | 6.95 | 20.26 | 0.891 | 21.852 |
| 350 | 0.466 | 6.02 | 2.62 | 7.27 | 21.27 | 0.995 | 22.613 |
| 400 | 0.470 | 6.23 | 2.78 | 7.49 | 21.98 | 1.103 | 23.154 |
| 450 | 0.474 | 6.39 | 2.90 | 7.66 | 22.50 | 1.215 | 23.551 |
| 500 | 0.476 | 6.51 | 2.98 | 7.78 | 22.88 | 1.328 | 23.852 |
| 600 | 0.479 | 6.67 | 3.10 | 7.94 | 23.40 | 1.560 | 24.273 |
| 700 | 0.481 | 6.77 | 3.18 | 8.04 | 23.73 | 1.795 | 24.553 |
| 800 | 0.483 | 6.84 | 3.22 | 8.11 | 23.94 | 2.034 | 24.754 |
| 900 | 0.484 | 6.88 | 3.26 | 8.16 | 24.09 | 2.274 | 24.908 |
| 1000 | 0.484 | 6.92 | 3.28 | 8.19 | 24.20 | 2.516 | 25.031 |

Under 30 K the mesh is too coarse for the few modes that count.

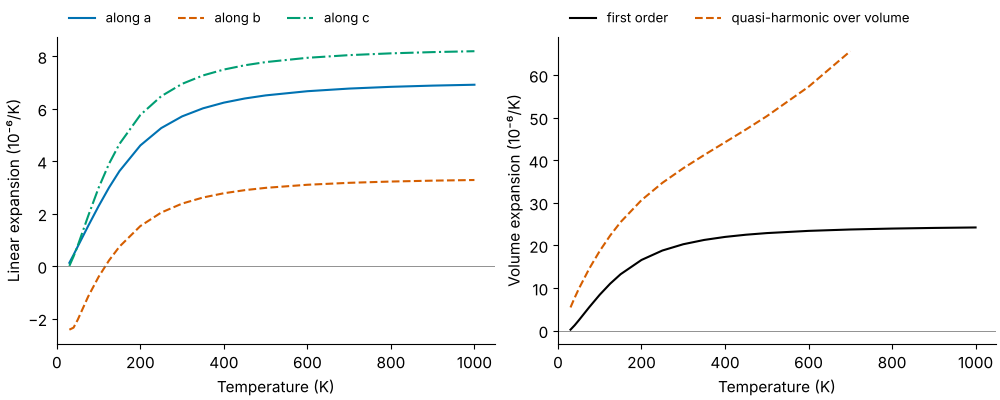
The coefficients of thermal expansion of S4, along the conventional cell's axes to first order (left) and of its volume (right). The quasi-harmonic curve ends where its least free energy leaves the volumes in the fit, or at 1,000 K.

#### The quasi-harmonic approximation over volume

At each of these volumes the cell's shape and the atoms were relaxed in the static potential, and the phonons were calculated again. Energies are in meV per atom, the static one being measured from the static minimum.

| Change (%) | Volume (Å³/atom) | Static energy | Static pressure (GPa) | Lowest mode (THz) | Mean (THz) | Phonons' free energy at 0 K | 300 K | 600 K | 900 K | In the fit |
| --- | --- | --- | --- | --- | --- | --- | --- | --- | --- | --- |
| 0.0 | 20.257 | 0.00 | 0.000 | 0.17 | 7.195 | 44.63 | −1.82 | −119.77 | −276.46 | yes |
| 1.0 | 20.460 | 0.25 | −0.402 | 0.17 | 7.154 | 44.38 | −2.20 | −120.42 | −277.40 | yes |
| 2.0 | 20.662 | 1.01 | −0.793 | 0.17 | 7.096 | 44.02 | −3.02 | −121.93 | −279.63 | yes |
| 3.5 | 20.966 | 3.00 | −1.304 | 0.17 | 7.018 | 43.54 | −4.10 | −123.92 | −282.56 | yes |
| 5.0 | 21.270 | 5.90 | −1.681 | 0.14 | 6.952 | 43.12 | −4.90 | −125.36 | −284.67 | no |
| 7.0 | 21.675 | 10.90 | −2.207 | 0.13i | 6.877 | 42.66 | −5.77 | −126.93 | −286.96 | no |
| 9.5 | 22.182 | 15.47 | −1.404 | 0.01 | 6.939 | 43.04 | −5.51 | −126.63 | −286.58 | no |

The scan's 2 volumes below the static one aren't shown, and the fit uses 2 of them.

Modes that are imaginary or under 0.1 THz are left out of the sums, and take their entropy with them. So the fit uses the longest run of volumes round the static one in which a real lowest mode keeps a third of its frequency, the share that is left out changes by under 0.05%, the cell relaxed, and the results lie on smooth curves.

The static energy is fitted by a third-order Birch–Murnaghan curve, which gives the calculated pressures within 0.02 GPa, and the phonons' free energy by a parabola, which misses it at 300 K by at most 0.141 meV per atom. Their sum F is least at the equilibrium volume. There B = V·∂²F/∂V², α = (∂s/∂V)/B with s the entropy, and Cp = Cv + T·V·B·α².

| T (K) | Volume (Å³/atom) | B (GPa) | α volume (10⁻⁶/K) | The same to first order | Cp (J/(K mol of atoms)) |
| --- | --- | --- | --- | --- | --- |
| 0 | 20.3781 | 38.7 | 0.0 | 0.0 | 0.000 |
| 50 | 20.3825 | 38.5 | 9.8 | 2.4 | 6.082 |
| 75 | 20.3887 | 38.2 | 14.6 | 5.5 | 9.516 |
| 100 | 20.3973 | 37.9 | 18.7 | 8.4 | 12.344 |
| 125 | 20.4076 | 37.5 | 22.3 | 11.0 | 14.640 |
| 150 | 20.4199 | 37.2 | 25.5 | 13.2 | 16.485 |
| 200 | 20.4485 | 36.3 | 30.6 | 16.6 | 19.136 |
| 250 | 20.4822 | 35.5 | 34.7 | 18.8 | 20.845 |
| 300 | 20.5196 | 34.6 | 38.1 | 20.3 | 21.985 |
| 350 | 20.5602 | 33.6 | 41.2 | 21.3 | 22.780 |
| 400 | 20.6042 | 32.7 | 44.2 | 22.0 | 23.362 |
| 450 | 20.6513 | 31.7 | 47.2 | 22.5 | 23.811 |
| 500 | 20.7017 | 30.7 | 50.3 | 22.9 | 24.176 |
| 600 | 20.8131 | 28.6 | 57.2 | 23.4 | 24.768 |
| 700 | 20.9410 | 26.5 | 65.6 | 23.7 | 25.298 |

By 800 K the least free energy has left the volumes in the fit, and no value is given.

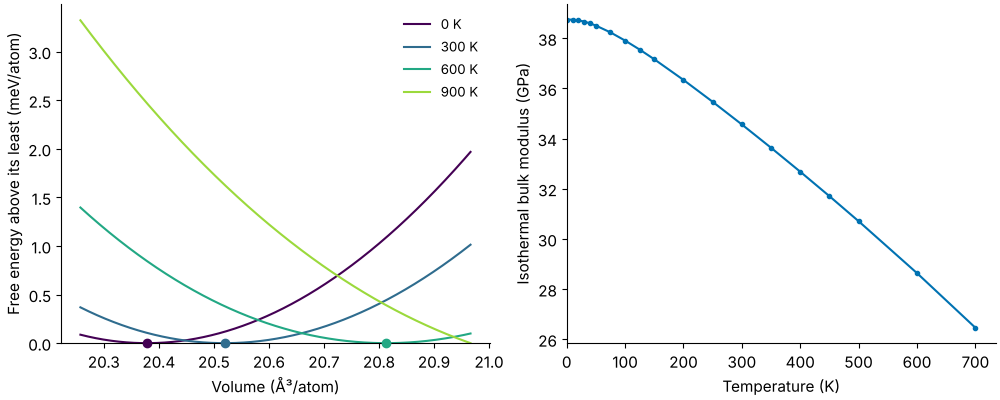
The fitted quasi-harmonic free energy of S4 against volume, each curve measured from its own lowest value, with a dot on each minimum that lies inside the range (left). The bulk modulus is the curvature at the minimum (right). Volumes below the static one aren't shown.

#### Error bars

The first-order calculation was repeated with a supercell of 126 atoms, a mesh of 8×6×4 and strains of ±1.0%. Its lowest mode is 0.34i THz. At 300 K the two runs give the following.

| Run | α along a (10⁻⁶/K) | along b | along c | α volume | γ = αBV/Cv | Static B (GPa) | Cp (J/(K mol of atoms)) | Entropy (J/(K mol of atoms)) |
| --- | --- | --- | --- | --- | --- | --- | --- | --- |
| Main | 5.71 | 2.38 | 6.95 | 20.26 | 0.46 | 40.35 | 21.85 | 29.14 |
| Repeated | 6.16 | 13.93 | 3.66 | 27.28 | 0.62 | 40.60 | 21.91 | 29.16 |

The fit over volume was repeated without an outer volume.

| Fit | B (GPa) | α volume (10⁻⁶/K) |
| --- | --- | --- |
| All volumes | 34.56 | 38.11 |
| Without the smallest | 31.84 | 40.10 |
| Without the largest | 38.05 | 31.81 |

| Value | Source | Arithmetic | Change |
| --- | --- | --- | --- |
| Volume expansion, first order (10⁻⁶/K) | supercell, mesh and strain | 27.28 − 20.26 | 7.02 |
| Volume expansion, first order (10⁻⁶/K) | the two theories | 38.11 − 20.26 | 17.85 |
| Volume expansion, quasi-harmonic over volume (10⁻⁶/K) | the two theories | 20.26 − 38.11 | −17.85 |
| Volume expansion, quasi-harmonic over volume (10⁻⁶/K) | the fit's range | 31.81 − 38.11 | −6.30 |
| Grüneisen parameter, αBV/Cv | supercell, mesh and strain | 0.62 − 0.46 | 0.16 |
| Grüneisen parameter, αBV/Cv | the two theories | 17.85 × 0.0226, which is BV/Cv in 10⁶ K | 0.40 |
| Cp (J/(K mol of atoms)) | supercell, mesh and strain | 21.91 − 21.85 | 0.06 |
| Cp (J/(K mol of atoms)) | the expansion's bar | 2 × 19.18/27.59 × 0.10, which is Cp − Cv; 27.59 is the sum of the principal expansions without their signs | 0.14 |
| Vibrational entropy (J/(K mol of atoms)) | supercell, mesh and strain | 29.16 − 29.14 | 0.02 |
| Static bulk modulus (GPa) | supercell, mesh and strain | 40.60 − 40.35 | 0.25 |
| Bulk modulus, quasi-harmonic over volume (GPa) | the fit's range | 38.05 − 34.56 | 3.49 |

A value's bar is the root of the sum of the squares of its changes, and at least one in the last place that is printed.

### The polymorph's values

| At 300 K | Value | Error bar | The bar covers |
| --- | --- | --- | --- |
| Volume expansion, first order (10⁻⁶/K) | 20.3 | ±19.2 | supercell, mesh and strain; the two theories |
| Volume expansion, quasi-harmonic over volume (10⁻⁶/K) | 38.1 | ±18.9 | the two theories; the fit's range |
| Grüneisen parameter, αBV/Cv | 0.46 | ±0.43 | supercell, mesh and strain; the two theories |
| Cp (J/(K mol of atoms)) | 21.85 | ±0.15 | supercell, mesh and strain; the expansion's bar |
| Vibrational entropy (J/(K mol of atoms)) | 29.14 | ±0.02 | supercell, mesh and strain |
| Static bulk modulus (GPa) | 40.4 | ±0.2 | supercell, mesh and strain |
| Bulk modulus, quasi-harmonic over volume (GPa) | 34.6 | ±3.5 | the fit's range |
| Cp (J/(g K)) | 0.302 | ±0.002 | supercell, mesh and strain; the expansion's bar |
| Debye temperature of the hot limit, from the mean square frequency (K) | 527 | not calculated | nothing |

The linear expansion of S4 at 300 K, to first order and in 10⁻⁶/K, is:

| Run | Along a | Along b | Along c | Least principal value | Middle | Greatest |
| --- | --- | --- | --- | --- | --- | --- |
| Main | 5.7 | 2.4 | 6.9 | −3.7 | 6.5 | 17.4 |
| Repeated with other settings | 6.2 | 13.9 | 3.7 | −10.5 | 13.3 | 24.5 |

No bar covers anharmonicity beyond the quasi-harmonic level or the functional's error. The two runs' linear values differ by over half of their range, so the anisotropy isn't resolved. Even at 100 K the two routes give 8.4 and 18.7 × 10⁻⁶/K for S4, so their difference may be partly numerical. With the force constants interpolated between the supercell's own wave vectors, S4 has imaginary modes down to 0.08i THz, which are left out of any sum that meets them. At q = (0, 0, −1/8) in the conventional cell's reciprocal axes, interpolation gives 0.08i THz, and a supercell that holds that wave vector gives 0.08 THz. So that mode is an artefact of the interpolation. No separate long-range electric term is added to the phonons, so the splitting of longitudinal from transverse optical modes is missing at Γ and rough near it. Values above room temperature assume that the phase survives.

## Powder patterns and thermal motion of polymorph S4

DFT here is VASP in r²SCAN+rVV10.

The potential here is PET-MAD (pet-mad-s v1.6.0), an open one that learned r²SCAN and covers these elements. It has no spin–orbit coupling, and no bar covers that. Po is given a mass of 208.98, and the heat and damage of radioactive decay are left out.

A powder pattern is how a laboratory would recognise the phase. The lines' places follow from the cell by Bragg's law, λ = 2d sin θ, and their strengths from the structure factor F = Σ f·exp(−2π² g·U·g)·exp(2πi g·r), summed over the atoms. Here g is the reciprocal vector of length 1/d, r an atom's place, U its tensor of mean square displacements, and f its scattering strength. For X-rays f starts at the atomic number and falls with sin θ/λ, and for neutrons it's a fixed length, which doesn't grow with the atomic number. Both come from standard tables for neutral, natural atoms. The wavelength is set to λ = 1.5406 Å (copper Kα₁) throughout.

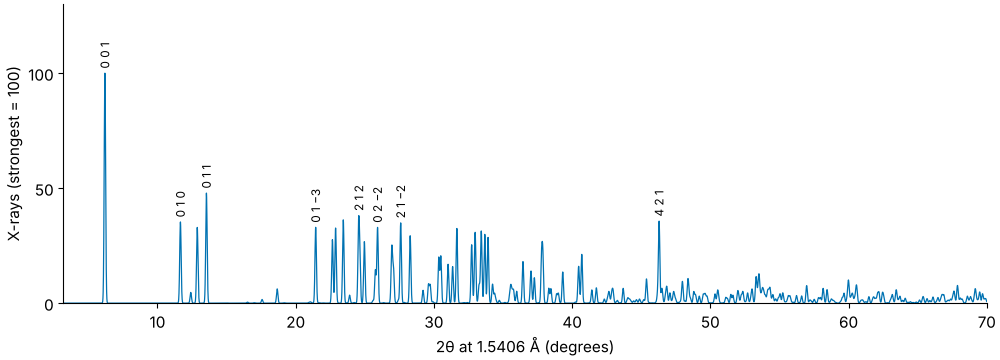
The calculated powder pattern of S4, for X-rays. Lines are given a full width of 0.12°, and some strong peaks are labelled, in the conventional cell of S4, by the reflection that adds the most at their top.

### Polymorph S4

DFT's static cell, in P1, has a = 7.818, b = 8.511 and c = 14.370 Å, with α = 89.4°, β = 81.9° and γ = 62.9°. The thermal strain comes from PET-MAD's phonons in twelve strained cells. To first order it is the elastic compliance times Σ E·γ/V, where E is a mode's energy with its zero-point part, γ its Grüneisen tensor and V the volume. At 300 K that gives 0.26%, 0.14% and 0.30% along a, b and c. The cell then has a = 7.838, b = 8.523 and c = 14.414 Å, with α = 89.5°, β = 82.2° and γ = 63.0°, which is 0.9% larger in volume. The fractional coordinates are left as DFT's.

#### Thermal motion

An atom of mass m has U = Σ E·e·e*/(m·ω²), averaged over the mesh's wave vectors and summed over the branches, where E is a mode's energy with its zero-point part and e the atom's part of its eigenvector. These come from PET-MAD's harmonic phonons, on a mesh of 10×8×4. A finite mesh misses a little of the longest waves' motion. At 300 K the distinct sites have the following, in Å², with B = 8π²U for the mean.

| Element and Wyckoff letter | x | y | z | Least U | Middle | Greatest | Mean U | B |
| --- | --- | --- | --- | --- | --- | --- | --- | --- |
| F a | 0.6711 | 0.6132 | 0.8199 | 0.0096 | 0.0100 | 0.0198 | 0.0131 | 1.04 |
| F a | 0.5507 | 0.3949 | 0.7056 | 0.0075 | 0.0138 | 0.0171 | 0.0128 | 1.01 |
| F a | 0.7141 | 0.1791 | 0.4939 | 0.0083 | 0.0128 | 0.0217 | 0.0143 | 1.13 |
| F a | 0.2162 | 0.1856 | 0.4887 | 0.0089 | 0.0139 | 0.0175 | 0.0134 | 1.06 |
| F a | 0.2080 | 0.9493 | 0.6039 | 0.0087 | 0.0116 | 0.0198 | 0.0134 | 1.06 |
| F a | 0.2139 | 0.6366 | 0.6116 | 0.0094 | 0.0264 | 0.0401 | 0.0253 | 2.00 |
| F a | 0.7186 | 0.6002 | 0.6537 | 0.0088 | 0.0105 | 0.0203 | 0.0132 | 1.04 |
| F a | 0.2130 | 0.9501 | 0.9840 | 0.0076 | 0.0165 | 0.0242 | 0.0161 | 1.27 |
| F a | 0.8931 | 0.2763 | 0.5981 | 0.0094 | 0.0140 | 0.0172 | 0.0135 | 1.07 |
| F a | 0.9384 | 0.1105 | 0.7462 | 0.0088 | 0.0147 | 0.0159 | 0.0131 | 1.04 |
| F a | 0.0223 | 0.8880 | 0.8603 | 0.0096 | 0.0151 | 0.0239 | 0.0162 | 1.28 |
| F a | 0.9102 | 0.9421 | 0.6032 | 0.0077 | 0.0130 | 0.0215 | 0.0141 | 1.11 |
| F a | 0.1951 | 0.5779 | 0.7834 | 0.0083 | 0.0114 | 0.0204 | 0.0133 | 1.05 |
| F a | 0.5056 | 0.9243 | 0.8712 | 0.0081 | 0.0166 | 0.0220 | 0.0156 | 1.23 |
| F a | 0.5109 | 0.1740 | 0.3588 | 0.0090 | 0.0162 | 0.0172 | 0.0141 | 1.12 |
| F a | 0.3969 | 0.2549 | 0.6069 | 0.0091 | 0.0141 | 0.0168 | 0.0134 | 1.05 |
| F a | 0.5813 | 0.9056 | 0.5925 | 0.0089 | 0.0134 | 0.0160 | 0.0128 | 1.01 |
| F a | 0.3064 | 0.0779 | 0.7418 | 0.0071 | 0.0095 | 0.0186 | 0.0117 | 0.93 |
| F a | 0.0603 | 0.3929 | 0.7083 | 0.0067 | 0.0158 | 0.0190 | 0.0138 | 1.09 |
| F a | 0.7050 | 0.9534 | 0.9876 | 0.0079 | 0.0164 | 0.0282 | 0.0175 | 1.38 |
| F a | 0.0037 | 0.1580 | 0.3692 | 0.0103 | 0.0163 | 0.0171 | 0.0146 | 1.15 |
| F a | 0.6062 | 0.0805 | 0.7384 | 0.0072 | 0.0090 | 0.0191 | 0.0118 | 0.93 |
| F a | 0.8616 | 0.7715 | 0.7436 | 0.0057 | 0.0137 | 0.0279 | 0.0157 | 1.24 |
| F a | 0.3613 | 0.7690 | 0.7437 | 0.0058 | 0.0117 | 0.0317 | 0.0164 | 1.29 |
| Zr a | 0.1363 | 0.9588 | 0.2453 | 0.0083 | 0.0090 | 0.0123 | 0.0099 | 0.78 |
| Zr a | 0.0939 | 0.8247 | 0.7079 | 0.0051 | 0.0082 | 0.0100 | 0.0078 | 0.62 |
| Zr a | 0.8037 | 0.3784 | 0.7408 | 0.0067 | 0.0071 | 0.0122 | 0.0087 | 0.68 |
| Zr a | 0.0228 | 0.0641 | 0.4998 | 0.0068 | 0.0078 | 0.0141 | 0.0096 | 0.76 |
| Zr a | 0.3997 | 0.0596 | 0.0040 | 0.0074 | 0.0083 | 0.0138 | 0.0098 | 0.78 |
| Zr a | 0.6428 | 0.9577 | 0.2401 | 0.0080 | 0.0090 | 0.0119 | 0.0096 | 0.76 |
| Zr a | 0.5778 | 0.8432 | 0.7329 | 0.0048 | 0.0065 | 0.0084 | 0.0066 | 0.52 |
| Zr a | 0.3346 | 0.3124 | 0.7549 | 0.0057 | 0.0067 | 0.0102 | 0.0076 | 0.60 |
| Zr a | 0.5135 | 0.0843 | 0.4870 | 0.0070 | 0.0093 | 0.0119 | 0.0094 | 0.74 |
| Zr a | 0.9151 | 0.0411 | 0.9862 | 0.0071 | 0.0093 | 0.0137 | 0.0100 | 0.79 |
| Po a | 0.5222 | 0.3502 | 0.9333 | 0.0086 | 0.0114 | 0.0136 | 0.0112 | 0.88 |
| Po a | 0.7706 | 0.2367 | 0.1785 | 0.0097 | 0.0106 | 0.0118 | 0.0107 | 0.85 |
| Po a | 0.5244 | 0.7435 | 0.1237 | 0.0089 | 0.0113 | 0.0135 | 0.0112 | 0.89 |
| Po a | 0.9304 | 0.7939 | 0.3880 | 0.0103 | 0.0119 | 0.0139 | 0.0120 | 0.95 |
| Po a | 0.0247 | 0.3509 | 0.9362 | 0.0087 | 0.0129 | 0.0167 | 0.0128 | 1.01 |
| Po a | 0.2584 | 0.2473 | 0.1905 | 0.0092 | 0.0112 | 0.0127 | 0.0110 | 0.87 |
| Po a | 0.0295 | 0.7418 | 0.1212 | 0.0089 | 0.0098 | 0.0134 | 0.0107 | 0.85 |
| Po a | 0.4375 | 0.7972 | 0.3896 | 0.0110 | 0.0112 | 0.0128 | 0.0117 | 0.92 |

| T (K) | Mean U of F | Mean U of Zr | Mean U of Po |
| --- | --- | --- | --- |
| 0 | 0.0040 | 0.0014 | 0.0012 |
| 100 | 0.0063 | 0.0033 | 0.0040 |
| 200 | 0.0102 | 0.0060 | 0.0077 |
| 300 | 0.0146 | 0.0089 | 0.0114 |
| 400 | 0.0190 | 0.0118 | 0.0152 |
| 600 | 0.0281 | 0.0176 | 0.0227 |
| 900 | 0.0419 | 0.0263 | 0.0341 |

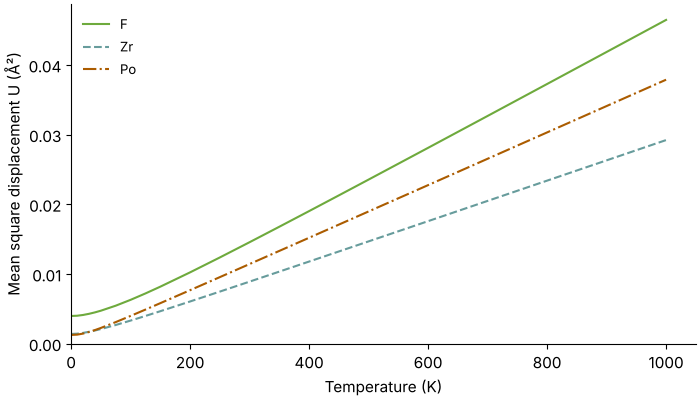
The harmonic mean square displacement along one direction in S4, averaged over directions and over each element's atoms. What remains at 0 K is zero-point motion.

#### The strongest X-ray line, worked through

For 0 0 1, d = 14.2541 Å, so 2θ = 6.20° and sin θ/λ = 0.0351 per Å. Each element's sum is over its atoms in the calculated cell of 42, and holds their phases and thermal factors.

| Element | f (electrons) | Sum, real part | Imaginary part |
| --- | --- | --- | --- |
| F | 8.91 | −5.472 | −13.264 |
| Zr | 39.41 | −0.305 | −1.936 |
| Po | 83.32 | 2.536 | 3.709 |

Adding f times each sum gives |F| = 189.2 electrons. The line's strength is |F|² times the number of equivalent reflections, 2, times the Lorentz and polarisation factor (1 + cos²2θ)/(sin²θ·cos θ) = 681.8.

#### Lines

From 2θ = 3.1° to 70°, 234 distinct reflections reach 1% of the strongest for X-rays. These are the 150 strongest. Reflections that overlap are listed apart.

| h k l | d (Å) | 2θ (°) | Equivalents | X-ray F (electrons) | X-ray strength (strongest = 100) |
| --- | --- | --- | --- | --- | --- |
| 0 0 1 | 14.2541 | 6.20 | 2 | 189.2 | 100.0 |
| 0 1 0 | 7.5836 | 11.66 | 2 | 212.5 | 35.3 |
| 0 0 2 | 7.1270 | 12.41 | 2 | 82.3 | 4.7 |
| 0 1 −1 | 6.8687 | 12.88 | 2 | 226.9 | 32.9 |
| 0 1 1 | 6.5339 | 13.54 | 2 | 287.9 | 47.9 |
| 0 0 3 | 4.7514 | 18.66 | 2 | 138.8 | 5.8 |
| 0 1 −3 | 4.1401 | 21.45 | 2 | 382.9 | 33.0 |
| 0 1 3 | 3.9215 | 22.66 | 2 | 370.0 | 27.5 |
| 2 1 0 | 3.8829 | 22.88 | 2 | 288.1 | 16.3 |
| 2 1 1 | 3.8823 | 22.89 | 2 | 288.8 | 16.4 |
| 0 2 0 | 3.7918 | 23.44 | 2 | 440.6 | 36.3 |
| 0 2 −1 | 3.7204 | 23.90 | 2 | 139.4 | 3.5 |
| 2 1 −1 | 3.6238 | 24.55 | 2 | 309.1 | 16.2 |
| 2 1 2 | 3.6224 | 24.56 | 2 | 307.3 | 16.0 |
| 0 2 1 | 3.6107 | 24.64 | 2 | 335.4 | 18.9 |
| 0 0 4 | 3.5635 | 24.97 | 2 | 404.5 | 26.8 |
| 2 0 0 | 3.4550 | 25.77 | 2 | 299.2 | 13.7 |
| 0 2 −2 | 3.4344 | 25.92 | 2 | 353.8 | 18.9 |
| 2 2 1 | 3.4343 | 25.92 | 2 | 303.5 | 13.9 |
| 2 0 2 | 3.3072 | 26.94 | 2 | 319.8 | 14.3 |
| 0 1 −4 | 3.3027 | 26.98 | 2 | 291.5 | 11.8 |
| 2 2 −1 | 3.2904 | 27.08 | 2 | 319.4 | 14.1 |
| 2 1 −2 | 3.2305 | 27.59 | 2 | 362.4 | 17.4 |
| 2 1 3 | 3.2289 | 27.60 | 2 | 353.3 | 16.5 |
| 0 1 4 | 3.1529 | 28.28 | 2 | 483.2 | 29.4 |
| 0 2 −3 | 3.0548 | 29.21 | 2 | 213.2 | 5.3 |
| 2 0 3 | 3.0148 | 29.61 | 2 | 264.9 | 8.0 |
| 2 2 −2 | 3.0026 | 29.73 | 2 | 261.2 | 7.7 |
| 2 0 −2 | 2.9425 | 30.35 | 2 | 427.4 | 19.7 |
| 2 2 3 | 2.9287 | 30.50 | 2 | 435.4 | 20.3 |
| 0 2 3 | 2.8804 | 31.02 | 2 | 405.0 | 16.9 |
| 0 0 5 | 2.8508 | 31.35 | 2 | 397.6 | 15.9 |
| 2 1 −3 | 2.8247 | 31.65 | 2 | 406.8 | 16.3 |
| 2 1 4 | 2.8232 | 31.67 | 2 | 404.7 | 16.2 |
| 2 −1 1 | 2.7339 | 32.73 | 2 | 524.9 | 25.3 |
| 2 3 0 | 2.7140 | 32.98 | 2 | 533.0 | 25.7 |
| 2 −1 0 | 2.7116 | 33.01 | 2 | 254.5 | 5.8 |
| 2 3 1 | 2.6919 | 33.26 | 2 | 262.1 | 6.1 |
| 2 0 4 | 2.6875 | 33.31 | 2 | 180.9 | 2.9 |
| 2 2 −3 | 2.6792 | 33.42 | 2 | 185.7 | 3.0 |
| 0 2 −4 | 2.6785 | 33.43 | 2 | 566.2 | 28.1 |
| 2 −1 2 | 2.6591 | 33.68 | 2 | 588.8 | 29.9 |
| 2 3 −1 | 2.6412 | 33.91 | 2 | 579.7 | 28.6 |
| 0 1 5 | 2.6171 | 34.24 | 2 | 238.9 | 4.8 |
| 2 0 −3 | 2.6160 | 34.25 | 2 | 203.3 | 3.4 |
| 2 2 4 | 2.6060 | 34.39 | 2 | 219.9 | 4.0 |
| 0 3 0 | 2.5279 | 35.48 | 2 | 199.5 | 3.1 |
| 0 2 4 | 2.5221 | 35.57 | 2 | 297.0 | 6.8 |
| 0 3 −1 | 2.5152 | 35.67 | 2 | 237.8 | 4.3 |
| 2 −1 3 | 2.5086 | 35.76 | 2 | 257.0 | 5.0 |
| 2 3 −2 | 2.4938 | 35.98 | 2 | 262.8 | 5.2 |
| 2 1 −4 | 2.4642 | 36.43 | 2 | 286.5 | 6.0 |
| 0 3 1 | 2.4637 | 36.44 | 2 | 301.0 | 6.6 |
| 2 1 5 | 2.4629 | 36.45 | 2 | 280.9 | 5.7 |
| 0 3 −2 | 2.4290 | 36.98 | 2 | 206.7 | 3.0 |
| −2 1 2 | 2.4257 | 37.03 | 2 | 414.3 | 12.0 |
| 2 3 3 | 2.4110 | 37.26 | 2 | 399.7 | 11.1 |
| 2 0 5 | 2.3787 | 37.79 | 2 | 536.0 | 19.3 |
| 2 2 −4 | 2.3732 | 37.88 | 2 | 534.7 | 19.1 |
| 0 2 −5 | 2.3476 | 38.31 | 2 | 314.8 | 6.4 |
| 0 3 2 | 2.3385 | 38.46 | 2 | 307.6 | 6.1 |
| 2 0 −4 | 2.3150 | 38.87 | 2 | 240.0 | 3.6 |
| 2 2 5 | 2.3078 | 39.00 | 2 | 235.4 | 3.5 |
| 0 3 −3 | 2.2896 | 39.32 | 2 | 469.4 | 13.5 |
| 0 1 6 | 2.2291 | 40.43 | 2 | 258.0 | 3.8 |
| −2 1 3 | 2.2267 | 40.48 | 2 | 477.7 | 13.1 |
| 0 2 5 | 2.2155 | 40.69 | 2 | 382.6 | 8.3 |
| 2 3 4 | 2.2151 | 40.70 | 2 | 476.5 | 12.9 |
| 0 3 3 | 2.1780 | 41.43 | 2 | 324.4 | 5.8 |
| 2 1 −5 | 2.1623 | 41.74 | 2 | 256.5 | 3.5 |
| 2 1 6 | 2.1612 | 41.76 | 2 | 246.7 | 3.3 |
| 2 −2 0 | 2.1176 | 42.66 | 2 | 234.1 | 2.8 |
| 2 4 1 | 2.1035 | 42.96 | 2 | 230.1 | 2.7 |
| 0 2 −6 | 2.0701 | 43.69 | 2 | 360.2 | 6.3 |
| 0 1 −7 | 1.9970 | 45.38 | 2 | 483.7 | 10.4 |
| −2 2 2 | 1.9643 | 46.18 | 2 | 273.3 | 3.2 |
| 0 2 6 | 1.9608 | 46.26 | 2 | 290.3 | 3.6 |
| 4 2 1 | 1.9596 | 46.29 | 2 | 869.8 | 32.2 |
| 2 4 3 | 1.9527 | 46.47 | 2 | 280.2 | 3.3 |
| 0 3 −5 | 1.9506 | 46.52 | 2 | 302.5 | 3.9 |
| 0 1 7 | 1.9376 | 46.85 | 2 | 396.9 | 6.5 |
| 2 −2 4 | 1.9289 | 47.07 | 2 | 319.5 | 4.2 |
| 2 4 −3 | 1.9188 | 47.34 | 2 | 321.8 | 4.2 |
| 0 4 0 | 1.8959 | 47.94 | 2 | 270.7 | 2.9 |
| 0 4 −1 | 1.8943 | 47.99 | 2 | 417.3 | 6.8 |
| 4 1 0 | 1.8804 | 48.37 | 2 | 257.5 | 2.6 |
| 2 0 7 | 1.8804 | 48.37 | 2 | 348.2 | 4.7 |
| 2 2 −6 | 1.8779 | 48.43 | 2 | 346.0 | 4.6 |
| 0 4 1 | 1.8647 | 48.80 | 2 | 358.2 | 4.9 |
| 0 4 −2 | 1.8602 | 48.92 | 2 | 302.2 | 3.4 |
| −2 2 3 | 1.8505 | 49.20 | 2 | 285.3 | 3.0 |
| 2 4 4 | 1.8407 | 49.48 | 2 | 294.0 | 3.2 |
| 0 3 5 | 1.8373 | 49.58 | 2 | 265.0 | 2.6 |
| 2 0 −6 | 1.8348 | 49.65 | 2 | 268.8 | 2.6 |
| 2 2 7 | 1.8309 | 49.76 | 2 | 274.2 | 2.7 |
| 2 −2 5 | 1.8113 | 50.34 | 2 | 290.2 | 3.0 |
| 0 4 2 | 1.8054 | 50.51 | 2 | 359.3 | 4.5 |
| 2 4 −4 | 1.8030 | 50.58 | 2 | 276.5 | 2.7 |
| 4 1 4 | 1.7736 | 51.48 | 2 | 335.8 | 3.8 |
| 4 3 −2 | 1.7688 | 51.63 | 2 | 319.7 | 3.4 |
| 0 1 −8 | 1.7583 | 51.97 | 2 | 355.4 | 4.1 |
| 4 1 −2 | 1.7559 | 52.04 | 2 | 303.2 | 3.0 |
| 4 3 4 | 1.7499 | 52.23 | 2 | 295.3 | 2.8 |
| 4 0 1 | 1.7461 | 52.36 | 2 | 378.5 | 4.6 |
| 4 4 1 | 1.7356 | 52.70 | 2 | 369.2 | 4.3 |
| 0 4 3 | 1.7255 | 53.03 | 2 | 399.5 | 5.0 |
| 4 2 −3 | 1.7175 | 53.30 | 2 | 332.3 | 3.4 |
| 0 4 −4 | 1.7172 | 53.31 | 2 | 289.5 | 2.6 |
| 4 2 5 | 1.7167 | 53.32 | 2 | 320.3 | 3.2 |
| 2 −3 1 | 1.7141 | 53.41 | 2 | 298.6 | 2.7 |
| 0 1 8 | 1.7117 | 53.49 | 2 | 480.8 | 7.1 |
| 2 1 −7 | 1.7104 | 53.53 | 2 | 352.1 | 3.8 |
| 2 1 8 | 1.7097 | 53.56 | 2 | 348.4 | 3.7 |
| 4 0 3 | 1.7067 | 53.66 | 2 | 307.0 | 2.9 |
| 2 5 0 | 1.7043 | 53.74 | 2 | 301.5 | 2.8 |
| 2 −3 0 | 1.7031 | 53.78 | 2 | 339.1 | 3.5 |
| 2 −3 2 | 1.7007 | 53.86 | 2 | 366.4 | 4.1 |
| 4 4 −1 | 1.6973 | 53.98 | 2 | 319.6 | 3.1 |
| 2 5 1 | 1.6933 | 54.12 | 2 | 346.0 | 3.6 |
| 2 5 −1 | 1.6911 | 54.19 | 2 | 360.4 | 3.9 |
| 2 0 8 | 1.6888 | 54.28 | 2 | 314.6 | 2.9 |
| 2 2 −7 | 1.6871 | 54.33 | 2 | 303.0 | 2.7 |
| 0 3 6 | 1.6814 | 54.53 | 2 | 296.5 | 2.6 |
| 4 1 −3 | 1.6670 | 55.04 | 2 | 353.1 | 3.6 |
| 4 3 5 | 1.6617 | 55.24 | 2 | 378.7 | 4.1 |
| 0 3 −7 | 1.6346 | 56.23 | 2 | 329.1 | 3.0 |
| 4 0 −2 | 1.6247 | 56.61 | 2 | 327.1 | 2.9 |
| 4 4 4 | 1.6157 | 56.95 | 2 | 325.5 | 2.8 |
| 4 0 5 | 1.5851 | 58.15 | 2 | 463.5 | 5.5 |
| 4 4 −3 | 1.5779 | 58.44 | 2 | 482.5 | 5.8 |
| −2 3 3 | 1.5483 | 59.67 | 2 | 416.7 | 4.2 |
| 2 −3 5 | 1.5412 | 59.98 | 2 | 396.0 | 3.7 |
| 2 5 4 | 1.5407 | 59.99 | 2 | 409.7 | 4.0 |
| 2 5 −4 | 1.5342 | 60.27 | 2 | 407.6 | 3.9 |
| 2 0 9 | 1.5280 | 60.55 | 2 | 364.2 | 3.1 |
| 2 2 −8 | 1.5268 | 60.60 | 2 | 371.3 | 3.2 |
| 4 −1 4 | 1.4935 | 62.10 | 2 | 362.9 | 2.9 |
| −2 2 6 | 1.4913 | 62.20 | 2 | 437.3 | 4.2 |
| 2 4 7 | 1.4860 | 62.45 | 2 | 434.3 | 4.1 |
| 4 5 −2 | 1.4840 | 62.54 | 2 | 339.8 | 2.5 |
| 4 0 −4 | 1.4713 | 63.14 | 2 | 341.9 | 2.5 |
| 2 −3 6 | 1.4652 | 63.43 | 2 | 370.9 | 2.9 |
| 4 4 6 | 1.4644 | 63.48 | 2 | 345.2 | 2.5 |
| 2 5 −5 | 1.4593 | 63.72 | 2 | 370.5 | 2.8 |
| 4 1 8 | 1.3997 | 66.78 | 2 | 375.3 | 2.6 |
| 4 3 −6 | 1.3977 | 66.89 | 2 | 391.1 | 2.9 |
| −2 2 7 | 1.3843 | 67.62 | 2 | 459.1 | 3.8 |
| 2 4 8 | 1.3799 | 67.86 | 2 | 467.8 | 4.0 |
| 2 −2 9 | 1.3515 | 69.49 | 2 | 451.7 | 3.5 |
| 2 4 −8 | 1.3483 | 69.69 | 2 | 458.5 | 3.6 |

### Limits

Texture, absorption, anomalous scattering and diffuse scattering are left out. With the force constants interpolated between the supercell's own wave vectors, S4 has imaginary modes down to 0.08i THz, which are left out of any sum that meets them. At q = (0, 0, −1/8) in the conventional cell's reciprocal axes, interpolation gives 0.08i THz, and a supercell that holds that wave vector gives 0.08 THz. So that mode is an artefact of the interpolation. No separate long-range electric term is added to the phonons, so the splitting of longitudinal from transverse optical modes is missing at Γ and rough near it. No neutron scattering length is tabulated for Po in pymatgen, so there is no neutron pattern.

## Local structure and the atoms' vibrations of polymorph S4

The potential here is PET-MAD (pet-mad-s v1.6.0), an open one that learned r²SCAN and covers these elements. It has no spin–orbit coupling, and no bar covers that. Po is given a mass of 208.98, and the heat and damage of radioactive decay are left out.

Total scattering and X-ray absorption fine structure see distances between atoms, blurred by vibration. Neighbours tend to move together, so the blur is less than their separate motions would give. For two atoms joined by the unit vector d, the mean square relative displacement is σ² = d·U₁·d + d·U₂·d − 2⟨(d·u₁)(d·u₂)⟩, where U is an atom's own mean square displacement and the last term is summed over all the phonons with their phases.

### Polymorph S4

The phonons are PET-MAD's, from a supercell of 336 atoms and a mesh of 10×8×4 wave vectors. Distances are those of its static structure, with no thermal expansion.

#### Near contacts

Each row is a set of contacts that symmetry makes equal, in the first shell of its two elements. Two elements are listed if their shortest distance is within 1.25 times the larger of their nearest-neighbour distances. A shell ends at the widest gap in their distances that begins within 1.35 times the shortest. σ² is in Å². The last column is the share of the two atoms' separate motion at 300 K that their moving together removes.

| Pair | Length (Å) | In the primitive cell | σ² at 20 K | σ² at 100 K | σ² at 200 K | σ² at 300 K | σ² at 450 K | σ² at 600 K | Correlation |
| --- | --- | --- | --- | --- | --- | --- | --- | --- | --- |
| F–F | 2.345 | 1 | 0.0039 | 0.0039 | 0.0043 | 0.0051 | 0.0066 | 0.0083 | 66% |
| F–F | 2.353 | 1 | 0.0039 | 0.0040 | 0.0044 | 0.0052 | 0.0068 | 0.0085 | 74% |
| F–F | 2.373 | 1 | 0.0041 | 0.0042 | 0.0047 | 0.0056 | 0.0073 | 0.0093 | 70% |
| Zr–F | 1.916 | 1 | 0.0018 | 0.0018 | 0.0019 | 0.0021 | 0.0025 | 0.0031 | 88% |
| Zr–F | 1.983 | 1 | 0.0020 | 0.0021 | 0.0022 | 0.0025 | 0.0031 | 0.0039 | 86% |
| Zr–F | 2.004 | 1 | 0.0022 | 0.0022 | 0.0024 | 0.0028 | 0.0036 | 0.0045 | 86% |
| Zr–F | 2.038 | 1 | 0.0025 | 0.0025 | 0.0028 | 0.0034 | 0.0045 | 0.0057 | 77% |
| Zr–F | 2.040 | 1 | 0.0024 | 0.0024 | 0.0027 | 0.0032 | 0.0041 | 0.0052 | 83% |
| Zr–F | 2.040 | 1 | 0.0023 | 0.0023 | 0.0026 | 0.0031 | 0.0040 | 0.0050 | 81% |
| Zr–F | 2.046 | 1 | 0.0024 | 0.0025 | 0.0028 | 0.0033 | 0.0043 | 0.0054 | 79% |
| Zr–F | 2.046 | 1 | 0.0022 | 0.0022 | 0.0025 | 0.0029 | 0.0038 | 0.0047 | 75% |
| Zr–F | 2.053 | 1 | 0.0024 | 0.0024 | 0.0028 | 0.0033 | 0.0043 | 0.0054 | 79% |
| Zr–F | 2.055 | 1 | 0.0023 | 0.0023 | 0.0026 | 0.0031 | 0.0040 | 0.0050 | 72% |
| Zr–F | 2.057 | 1 | 0.0023 | 0.0023 | 0.0026 | 0.0031 | 0.0040 | 0.0050 | 78% |
| Zr–F | 2.058 | 1 | 0.0025 | 0.0025 | 0.0029 | 0.0035 | 0.0046 | 0.0058 | 80% |
| Zr–F | 2.066 | 1 | 0.0023 | 0.0024 | 0.0027 | 0.0032 | 0.0042 | 0.0053 | 73% |
| Zr–F | 2.071 | 1 | 0.0026 | 0.0027 | 0.0031 | 0.0037 | 0.0050 | 0.0063 | 81% |
| Zr–F | 2.072 | 1 | 0.0029 | 0.0030 | 0.0036 | 0.0044 | 0.0060 | 0.0077 | 77% |
| Zr–F | 2.082 | 1 | 0.0025 | 0.0026 | 0.0030 | 0.0036 | 0.0047 | 0.0060 | 79% |
| Zr–F | 2.082 | 1 | 0.0024 | 0.0025 | 0.0029 | 0.0035 | 0.0046 | 0.0058 | 81% |
| Zr–F | 2.088 | 1 | 0.0027 | 0.0028 | 0.0033 | 0.0041 | 0.0055 | 0.0070 | 80% |
| Zr–F | 2.088 | 1 | 0.0026 | 0.0028 | 0.0032 | 0.0039 | 0.0052 | 0.0066 | 78% |
| Zr–F | 2.088 | 1 | 0.0027 | 0.0028 | 0.0033 | 0.0041 | 0.0055 | 0.0070 | 80% |
| Zr–F | 2.089 | 1 | 0.0027 | 0.0028 | 0.0033 | 0.0041 | 0.0055 | 0.0070 | 78% |
| Zr–F | 2.092 | 1 | 0.0027 | 0.0028 | 0.0032 | 0.0039 | 0.0052 | 0.0066 | 77% |
| Zr–F | 2.110 | 1 | 0.0028 | 0.0030 | 0.0036 | 0.0045 | 0.0061 | 0.0078 | 81% |
| Zr–F | 2.111 | 1 | 0.0027 | 0.0028 | 0.0033 | 0.0041 | 0.0055 | 0.0071 | 73% |
| Zr–F | 2.117 | 1 | 0.0029 | 0.0031 | 0.0037 | 0.0047 | 0.0064 | 0.0082 | 77% |
| Zr–F | 2.118 | 1 | 0.0028 | 0.0029 | 0.0035 | 0.0043 | 0.0058 | 0.0074 | 76% |
| Zr–F | 2.122 | 1 | 0.0027 | 0.0028 | 0.0034 | 0.0043 | 0.0058 | 0.0074 | 75% |
| Zr–F | 2.124 | 1 | 0.0029 | 0.0030 | 0.0036 | 0.0045 | 0.0060 | 0.0077 | 71% |
| Zr–F | 2.124 | 1 | 0.0027 | 0.0029 | 0.0034 | 0.0043 | 0.0058 | 0.0074 | 68% |
| Zr–F | 2.126 | 1 | 0.0029 | 0.0031 | 0.0037 | 0.0047 | 0.0064 | 0.0082 | 71% |
| Zr–F | 2.131 | 1 | 0.0030 | 0.0032 | 0.0039 | 0.0050 | 0.0068 | 0.0088 | 74% |
| Zr–F | 2.133 | 1 | 0.0029 | 0.0030 | 0.0036 | 0.0045 | 0.0061 | 0.0078 | 69% |
| Zr–F | 2.134 | 1 | 0.0029 | 0.0031 | 0.0037 | 0.0046 | 0.0063 | 0.0081 | 75% |
| Zr–F | 2.137 | 1 | 0.0031 | 0.0033 | 0.0041 | 0.0052 | 0.0071 | 0.0091 | 77% |
| Zr–F | 2.150 | 1 | 0.0030 | 0.0031 | 0.0038 | 0.0048 | 0.0065 | 0.0083 | 68% |
| Zr–F | 2.153 | 1 | 0.0030 | 0.0032 | 0.0039 | 0.0049 | 0.0067 | 0.0087 | 70% |
| Zr–F | 2.160 | 1 | 0.0032 | 0.0034 | 0.0043 | 0.0055 | 0.0077 | 0.0099 | 71% |
| Zr–F | 2.162 | 1 | 0.0032 | 0.0034 | 0.0042 | 0.0055 | 0.0075 | 0.0097 | 66% |
| Zr–F | 2.166 | 1 | 0.0031 | 0.0033 | 0.0041 | 0.0052 | 0.0072 | 0.0092 | 61% |
| Zr–F | 2.175 | 1 | 0.0033 | 0.0035 | 0.0044 | 0.0057 | 0.0079 | 0.0102 | 71% |
| Zr–F | 2.194 | 1 | 0.0034 | 0.0036 | 0.0045 | 0.0059 | 0.0081 | 0.0105 | 66% |
| Zr–F | 2.202 | 1 | 0.0034 | 0.0038 | 0.0049 | 0.0064 | 0.0090 | 0.0116 | 65% |
| Zr–F | 2.208 | 1 | 0.0031 | 0.0034 | 0.0044 | 0.0057 | 0.0079 | 0.0103 | 66% |
| Zr–F | 2.222 | 1 | 0.0034 | 0.0038 | 0.0051 | 0.0067 | 0.0094 | 0.0123 | 65% |
| Zr–F | 2.251 | 1 | 0.0038 | 0.0044 | 0.0062 | 0.0083 | 0.0118 | 0.0154 | 61% |
| Zr–F | 2.371 | 1 | 0.0046 | 0.0053 | 0.0076 | 0.0103 | 0.0148 | 0.0194 | 58% |
| Zr–F | 2.379 | 1 | 0.0044 | 0.0051 | 0.0071 | 0.0097 | 0.0138 | 0.0181 | 60% |
| Po–F | 3.084 | 1 | 0.0040 | 0.0053 | 0.0080 | 0.0111 | 0.0160 | 0.0210 | 48% |
| Po–F | 3.137 | 1 | 0.0039 | 0.0046 | 0.0067 | 0.0091 | 0.0131 | 0.0171 | 70% |
| Po–F | 3.141 | 1 | 0.0041 | 0.0048 | 0.0069 | 0.0095 | 0.0137 | 0.0180 | 69% |
| Po–F | 3.200 | 1 | 0.0042 | 0.0055 | 0.0084 | 0.0118 | 0.0171 | 0.0225 | 53% |
| Po–F | 3.208 | 1 | 0.0040 | 0.0048 | 0.0069 | 0.0095 | 0.0137 | 0.0180 | 64% |
| Po–F | 3.221 | 1 | 0.0044 | 0.0056 | 0.0085 | 0.0119 | 0.0173 | 0.0227 | 51% |
| Po–F | 3.222 | 1 | 0.0042 | 0.0052 | 0.0076 | 0.0106 | 0.0152 | 0.0200 | 64% |
| Po–F | 3.237 | 1 | 0.0042 | 0.0056 | 0.0087 | 0.0122 | 0.0177 | 0.0233 | 51% |
| Po–F | 3.251 | 1 | 0.0043 | 0.0057 | 0.0088 | 0.0123 | 0.0179 | 0.0236 | 51% |
| Po–F | 3.275 | 1 | 0.0044 | 0.0059 | 0.0092 | 0.0130 | 0.0189 | 0.0248 | 50% |
| Po–F | 3.278 | 1 | 0.0048 | 0.0062 | 0.0095 | 0.0133 | 0.0194 | 0.0255 | 59% |
| Po–F | 3.281 | 1 | 0.0047 | 0.0063 | 0.0100 | 0.0142 | 0.0206 | 0.0272 | 45% |
| Po–F | 3.301 | 1 | 0.0046 | 0.0065 | 0.0104 | 0.0148 | 0.0216 | 0.0285 | 34% |
| Po–F | 3.311 | 1 | 0.0039 | 0.0056 | 0.0089 | 0.0126 | 0.0183 | 0.0242 | 39% |
| Po–F | 3.340 | 1 | 0.0046 | 0.0068 | 0.0109 | 0.0155 | 0.0226 | 0.0299 | 37% |
| Po–F | 3.358 | 1 | 0.0045 | 0.0060 | 0.0093 | 0.0130 | 0.0189 | 0.0249 | 53% |
| Po–F | 3.392 | 1 | 0.0045 | 0.0055 | 0.0083 | 0.0116 | 0.0168 | 0.0221 | 60% |
| Po–F | 3.394 | 1 | 0.0047 | 0.0070 | 0.0114 | 0.0162 | 0.0237 | 0.0313 | 33% |
| Po–F | 3.402 | 1 | 0.0046 | 0.0061 | 0.0095 | 0.0134 | 0.0195 | 0.0257 | 50% |
| Po–F | 3.417 | 1 | 0.0042 | 0.0063 | 0.0102 | 0.0145 | 0.0212 | 0.0280 | 35% |
| Po–F | 3.426 | 1 | 0.0047 | 0.0067 | 0.0107 | 0.0151 | 0.0221 | 0.0291 | 38% |
| Po–F | 3.428 | 1 | 0.0045 | 0.0059 | 0.0091 | 0.0128 | 0.0186 | 0.0245 | 54% |
| Po–F | 3.472 | 1 | 0.0047 | 0.0060 | 0.0093 | 0.0130 | 0.0189 | 0.0249 | 56% |
| Po–F | 3.473 | 1 | 0.0046 | 0.0058 | 0.0089 | 0.0125 | 0.0182 | 0.0239 | 56% |
| Po–F | 3.524 | 1 | 0.0045 | 0.0060 | 0.0094 | 0.0132 | 0.0192 | 0.0253 | 46% |
| Po–F | 3.526 | 1 | 0.0045 | 0.0058 | 0.0089 | 0.0124 | 0.0180 | 0.0237 | 55% |
| Po–F | 3.530 | 1 | 0.0058 | 0.0101 | 0.0174 | 0.0252 | 0.0372 | 0.0493 | 13% |
| Po–F | 3.532 | 1 | 0.0052 | 0.0081 | 0.0134 | 0.0193 | 0.0283 | 0.0374 | 28% |
| Po–F | 3.615 | 1 | 0.0048 | 0.0069 | 0.0112 | 0.0160 | 0.0234 | 0.0309 | 33% |
| Po–F | 3.702 | 1 | 0.0079 | 0.0147 | 0.0265 | 0.0389 | 0.0577 | 0.0766 | 14% |
| Zr–Po | 2.944 | 1 | 0.0016 | 0.0021 | 0.0034 | 0.0048 | 0.0070 | 0.0093 | 73% |
| Zr–Po | 2.945 | 1 | 0.0016 | 0.0021 | 0.0034 | 0.0048 | 0.0070 | 0.0092 | 75% |
| Zr–Po | 2.954 | 1 | 0.0016 | 0.0021 | 0.0034 | 0.0048 | 0.0071 | 0.0093 | 74% |
| Zr–Po | 2.991 | 1 | 0.0018 | 0.0026 | 0.0043 | 0.0063 | 0.0092 | 0.0122 | 69% |
| Zr–Po | 3.009 | 1 | 0.0019 | 0.0027 | 0.0045 | 0.0065 | 0.0096 | 0.0128 | 67% |
| Zr–Po | 3.021 | 1 | 0.0019 | 0.0028 | 0.0048 | 0.0070 | 0.0103 | 0.0136 | 71% |
| Zr–Po | 3.026 | 1 | 0.0017 | 0.0023 | 0.0038 | 0.0055 | 0.0081 | 0.0107 | 71% |
| Zr–Po | 3.041 | 1 | 0.0019 | 0.0027 | 0.0046 | 0.0067 | 0.0098 | 0.0130 | 69% |
| Zr–Po | 3.049 | 1 | 0.0018 | 0.0025 | 0.0041 | 0.0059 | 0.0087 | 0.0115 | 70% |
| Zr–Po | 3.052 | 1 | 0.0020 | 0.0029 | 0.0050 | 0.0073 | 0.0107 | 0.0142 | 69% |
| Zr–Po | 3.053 | 1 | 0.0020 | 0.0029 | 0.0050 | 0.0073 | 0.0108 | 0.0143 | 67% |
| Zr–Po | 3.053 | 1 | 0.0019 | 0.0027 | 0.0046 | 0.0066 | 0.0097 | 0.0129 | 66% |
| Zr–Po | 3.054 | 1 | 0.0019 | 0.0028 | 0.0048 | 0.0070 | 0.0103 | 0.0136 | 66% |
| Zr–Po | 3.095 | 1 | 0.0020 | 0.0033 | 0.0058 | 0.0084 | 0.0124 | 0.0165 | 61% |
| Zr–Po | 3.108 | 1 | 0.0020 | 0.0031 | 0.0053 | 0.0077 | 0.0114 | 0.0151 | 70% |
| Zr–Po | 3.119 | 1 | 0.0021 | 0.0034 | 0.0059 | 0.0086 | 0.0127 | 0.0168 | 55% |
| Zr–Po | 3.121 | 1 | 0.0021 | 0.0034 | 0.0059 | 0.0086 | 0.0127 | 0.0169 | 60% |
| Zr–Po | 3.129 | 1 | 0.0021 | 0.0035 | 0.0062 | 0.0091 | 0.0135 | 0.0179 | 55% |
| Zr–Po | 3.139 | 1 | 0.0021 | 0.0033 | 0.0058 | 0.0084 | 0.0124 | 0.0165 | 62% |
| Zr–Po | 3.143 | 1 | 0.0020 | 0.0031 | 0.0053 | 0.0078 | 0.0115 | 0.0152 | 64% |
| Zr–Po | 3.146 | 1 | 0.0022 | 0.0036 | 0.0063 | 0.0092 | 0.0136 | 0.0181 | 65% |
| Zr–Po | 3.154 | 1 | 0.0021 | 0.0034 | 0.0060 | 0.0087 | 0.0129 | 0.0171 | 55% |
| Zr–Po | 3.157 | 1 | 0.0021 | 0.0033 | 0.0058 | 0.0084 | 0.0125 | 0.0166 | 62% |
| Zr–Po | 3.196 | 1 | 0.0023 | 0.0041 | 0.0074 | 0.0109 | 0.0161 | 0.0214 | 54% |
| Zr–Po | 3.216 | 1 | 0.0022 | 0.0040 | 0.0071 | 0.0104 | 0.0154 | 0.0204 | 55% |
| Zr–Po | 3.283 | 1 | 0.0024 | 0.0046 | 0.0083 | 0.0122 | 0.0181 | 0.0240 | 36% |
| Zr–Po | 3.283 | 1 | 0.0026 | 0.0051 | 0.0094 | 0.0138 | 0.0206 | 0.0274 | 41% |
| Zr–Po | 3.845 | 1 | 0.0040 | 0.0109 | 0.0209 | 0.0311 | 0.0464 | 0.0618 | −11% |

Where a shell is narrow, a measurement sees its thermal σ² and the static variance of its lengths added together. By kind, and split at any gap of over 0.2 Å, these are:

| Pair | Contacts in the primitive cell | Mean length (Å) | Static variance (Å²) | Thermal σ² at 20 K (Å²) | At 300 K | Range of lengths (Å) | Range of σ² at 300 K |
| --- | --- | --- | --- | --- | --- | --- | --- |
| F–F | 3 | 2.357 | 0.0001 | 0.0040 | 0.0053 | 2.345 to 2.373 | 0.0051 to 0.0056 |
| Zr–F | 47 | 2.116 | 0.0069 | 0.0028 | 0.0046 | 1.916 to 2.379 | 0.0021 to 0.0103 |
| Po–F | 30 | 3.356 | 0.0217 | 0.0046 | 0.0143 | 3.084 to 3.702 | 0.0091 to 0.0389 |
| Zr–Po from 2.94 Å | 27 | 3.092 | 0.0081 | 0.0020 | 0.0079 | 2.944 to 3.283 | 0.0048 to 0.0138 |
| Zr–Po from 3.85 Å | 1 | 3.845 | 0.0000 | 0.0040 | 0.0311 | 3.845 to 3.845 | 0.0311 to 0.0311 |

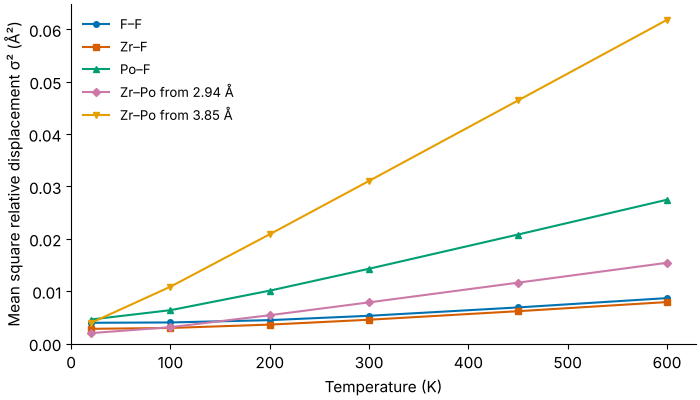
The mean σ² of each kind of near contact in S4. A stiff bond has a small value that rises slowly.

#### Pair distribution

Every pair within 13.5 Å adds a Gaussian of variance σ² at its distance. With ρᵢⱼ(r) the pairs of two elements per Å and per atom, each counted from both of its atoms, ρ the atoms per Å³ and w an element's weight, G(r) = Σ wᵢ·wⱼ·ρᵢⱼ(r)/(⟨w⟩²·r) − 4πr·ρ. Here ρ = 1/20.257. For X-rays w is taken as the atomic number. At 300 K, in 1/Å²:

| r (Å) | X-rays |
| --- | --- |
| 1.20 | −0.74 |
| 1.30 | −0.81 |
| 1.40 | −0.87 |
| 1.50 | −0.93 |
| 1.60 | −0.99 |
| 1.70 | −1.05 |
| 1.80 | −1.11 |
| 1.90 | −1.04 |
| 2.00 | −0.28 |
| 2.10 | 0.46 |
| 2.20 | −0.50 |
| 2.30 | −1.17 |
| 2.40 | −1.30 |
| 2.50 | −1.30 |
| 2.60 | −1.32 |
| 2.70 | −1.43 |
| 2.80 | −1.41 |
| 2.90 | 0.01 |
| 3.00 | 2.55 |
| 3.10 | 3.10 |
| 3.20 | 1.52 |
| 3.30 | −0.13 |
| 3.40 | −0.95 |
| 3.50 | −0.87 |
| 3.60 | −0.29 |
| 3.70 | 0.50 |
| 3.80 | 2.03 |
| 3.90 | 2.98 |
| 4.00 | 1.97 |
| 4.10 | 0.73 |
| 4.20 | −0.07 |
| 4.30 | −0.50 |
| 4.40 | −0.82 |
| 4.50 | −1.03 |
| 4.60 | −0.88 |
| 4.70 | −0.69 |
| 4.80 | −0.79 |
| 4.90 | −0.68 |
| 5.00 | −0.35 |
| 5.10 | −0.38 |
| 5.20 | −0.36 |
| 5.30 | 0.40 |
| 5.40 | 0.97 |
| 5.50 | 0.56 |
| 5.60 | 0.01 |
| 5.70 | −0.12 |
| 5.80 | 0.00 |
| 5.90 | 0.29 |
| 6.00 | 0.35 |
| 6.10 | 0.04 |
| 6.20 | −0.29 |
| 6.30 | −0.41 |
| 6.40 | −0.47 |
| 6.50 | −0.63 |
| 6.60 | −0.63 |
| 6.70 | −0.42 |
| 6.80 | −0.32 |
| 6.90 | −0.51 |
| 7.00 | −0.78 |
| 7.10 | −1.00 |
| 7.20 | −1.02 |
| 7.30 | −0.66 |
| 7.40 | −0.24 |
| 7.50 | 0.08 |
| 7.60 | 0.52 |
| 7.70 | 1.27 |
| 7.80 | 1.59 |
| 7.90 | 0.93 |
| 8.00 | 0.13 |

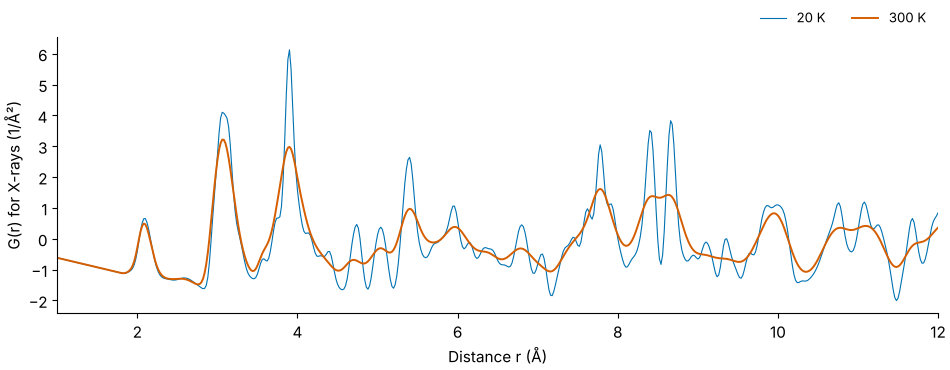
The reduced pair distribution function of S4 at 20 and 300 K, weighted for X-rays. The peaks' widths come from harmonic vibration alone, with no instrument's blur.

#### Kinetic energies and isotopes

An atom's kinetic energy K is half of its share of every mode's energy, and its mean force constant is its mass times its mean square angular frequency. K exceeds the classical 3kT/2 by an amount that, when hot, goes as the force constant over the mass, so among one element's sites the stiffest draws the heavy isotopes most. Modes too soft to count elsewhere are given their classical energy here. For a nominal isotope one unit heavier than the element's mean mass m, whether or not it has one, ln β = (K/kT − 3/2)/(m + 1), to first order in the mass. For the first site below at 300 K that is (47.184/25.852 − 1.5)/(19.00 + 1) = 16.26×10⁻³. Between two phases at equilibrium the difference of their 1000 ln β is the vibrational part of the fractionation, per thousand. In the heaviest elements the nucleus's size matters more.

| Element | Atoms | Nearest neighbour (Å) | K at 20 K (meV) | K at 300 K | K at 600 K | Force constant (N/m) | 1000 ln β at 300 K | At 600 K |
| --- | --- | --- | --- | --- | --- | --- | --- | --- |
| F | 1 | 2.058 | 29.535 | 47.184 | 81.976 | 136 | 16.26 | 4.27 |
| F | 1 | 2.040 | 29.676 | 47.105 | 81.924 | 134 | 16.11 | 4.22 |
| F | 1 | 2.088 | 28.200 | 46.204 | 81.423 | 118 | 14.36 | 3.74 |
| F | 1 | 2.071 | 29.129 | 46.572 | 81.615 | 124 | 15.08 | 3.93 |
| F | 1 | 2.137 | 29.024 | 46.538 | 81.599 | 124 | 15.01 | 3.91 |
| F | 1 | 1.916 | 27.055 | 47.326 | 82.163 | 143 | 16.53 | 4.46 |
| F | 1 | 2.124 | 29.752 | 47.104 | 81.917 | 134 | 16.10 | 4.22 |
| F | 1 | 2.088 | 27.779 | 46.140 | 81.392 | 117 | 14.24 | 3.71 |
| F | 1 | 2.088 | 28.066 | 46.282 | 81.479 | 120 | 14.51 | 3.79 |
| F | 1 | 2.046 | 28.100 | 46.552 | 81.645 | 125 | 15.04 | 3.95 |
| F | 1 | 2.072 | 25.285 | 45.070 | 80.833 | 100 | 12.17 | 3.17 |
| F | 1 | 2.110 | 30.398 | 47.422 | 82.084 | 139 | 16.72 | 4.38 |
| F | 1 | 2.038 | 28.316 | 46.421 | 81.558 | 123 | 14.78 | 3.87 |
| F | 1 | 2.040 | 28.533 | 47.014 | 81.914 | 134 | 15.93 | 4.21 |
| F | 1 | 1.983 | 28.198 | 46.737 | 81.764 | 129 | 15.39 | 4.07 |
| F | 1 | 2.089 | 27.493 | 45.903 | 81.267 | 113 | 13.78 | 3.59 |
| F | 1 | 2.082 | 28.377 | 46.741 | 81.755 | 129 | 15.40 | 4.06 |
| F | 1 | 2.126 | 30.526 | 47.408 | 82.077 | 138 | 16.69 | 4.37 |
| F | 1 | 2.053 | 28.285 | 46.631 | 81.686 | 127 | 15.19 | 3.99 |
| F | 1 | 2.092 | 26.690 | 45.668 | 81.140 | 109 | 13.33 | 3.47 |
| F | 1 | 2.004 | 27.467 | 46.160 | 81.431 | 119 | 14.28 | 3.75 |
| F | 1 | 2.111 | 31.350 | 47.912 | 82.354 | 147 | 17.67 | 4.64 |
| F | 1 | 2.055 | 30.541 | 48.168 | 82.556 | 154 | 18.16 | 4.84 |
| F | 1 | 2.046 | 30.839 | 48.388 | 82.677 | 158 | 18.59 | 4.95 |
| Zr | 1 | 2.371 | 15.118 | 40.913 | 78.636 | 157 | 0.90 | 0.23 |
| Zr | 1 | 1.916 | 22.197 | 44.229 | 80.415 | 421 | 2.29 | 0.60 |
| Zr | 1 | 2.040 | 20.659 | 43.581 | 80.059 | 367 | 2.01 | 0.52 |
| Zr | 1 | 2.004 | 19.575 | 43.060 | 79.780 | 326 | 1.80 | 0.47 |
| Zr | 1 | 2.118 | 16.759 | 41.710 | 79.056 | 219 | 1.23 | 0.31 |
| Zr | 1 | 2.379 | 15.281 | 40.967 | 78.663 | 161 | 0.92 | 0.23 |
| Zr | 1 | 2.040 | 23.682 | 44.576 | 80.575 | 443 | 2.43 | 0.63 |
| Zr | 1 | 2.038 | 19.650 | 42.931 | 79.704 | 315 | 1.74 | 0.45 |
| Zr | 1 | 1.983 | 19.681 | 43.287 | 79.912 | 346 | 1.89 | 0.49 |
| Zr | 1 | 2.072 | 16.285 | 41.692 | 79.054 | 219 | 1.22 | 0.31 |
| Po | 1 | 3.054 | 7.488 | 39.337 | 77.837 | 93 | not calculated | not calculated |
| Po | 1 | 3.041 | 7.857 | 39.381 | 77.859 | 100 | not calculated | not calculated |
| Po | 1 | 3.026 | 7.965 | 39.409 | 77.873 | 105 | not calculated | not calculated |
| Po | 1 | 2.991 | 7.529 | 39.347 | 77.842 | 95 | not calculated | not calculated |
| Po | 1 | 3.021 | 7.326 | 39.326 | 77.832 | 92 | not calculated | not calculated |
| Po | 1 | 2.944 | 7.697 | 39.357 | 77.847 | 96 | not calculated | not calculated |
| Po | 1 | 2.945 | 8.304 | 39.471 | 77.904 | 116 | not calculated | not calculated |
| Po | 1 | 3.095 | 7.478 | 39.328 | 77.832 | 92 | not calculated | not calculated |

### Limits

The motion is harmonic, so the peaks are symmetric. These values have no error bar of their own. With the force constants interpolated between the supercell's own wave vectors, S4 has imaginary modes down to 0.08i THz, which are left out of any sum that meets them. At q = (0, 0, −1/8) in the conventional cell's reciprocal axes, interpolation gives 0.08i THz, and a supercell that holds that wave vector gives 0.08 THz. So that mode is an artefact of the interpolation. No separate long-range electric term is added to the phonons, so the splitting of longitudinal from transverse optical modes is missing at Γ and rough near it. The F–F shell has no clear end, as the next distance after 2.373 Å is 2.435 Å. The Po–F shell has no clear end, as the next distance after 3.702 Å is 3.801 Å. A shell ends at the widest gap in its distances that begins within 1.35 times the shortest. For loose contacts a small change of structure can move that end far, so their counts and means can't be compared between polymorphs. The F–F contacts stop at 2.373 Å, and the next is at 2.435 Å. The Po–F contacts stop at 3.702 Å, and the next is at 3.801 Å. No neutron scattering length is tabulated for Po in pymatgen, so no G(r) is given for neutrons.

## Optical properties of Zr5Po4F12 in polymorph S4

It is one ordered structure, in space group P1.

#### Set-up

The cell has 42 atoms, and these vectors in Å, which fix the axes x, y and z and all fractional coordinates: a₁ = (7.8178, 0.0524, 0.0345); a₂ = (3.8924, 7.6010, 0.2583); a₃ = (1.9644, 0.4183, 14.2288). The ground state is that of r²SCAN+rVV10 in VASP, at 600 eV on a 3×3×2 mesh, with 432 valence electrons.

```
       N       E                     dE             d eps       ncg     rms          rms(c)
DAV:   1    -0.909040650191E+03   -0.90904E+03   -0.18874E+01  7424   0.175E+01    0.441E+00
DAV:   2    -0.908425551663E+03    0.61510E+00   -0.20520E+00  8784   0.112E+01    0.185E+00
DAV:   3    -0.908407347009E+03    0.18205E-01   -0.57600E-01  9104   0.290E+00    0.963E-01
DAV:   4    -0.908405481344E+03    0.18657E-02   -0.72997E-02  8664   0.157E+00    0.431E-01
DAV:   5    -0.908405396767E+03    0.84577E-04   -0.16691E-02  9016   0.570E-01    0.128E-01
DAV:   6    -0.908405745124E+03   -0.34836E-03   -0.41641E-03  8944   0.315E-01    0.993E-02
DAV:   7    -0.908405709239E+03    0.35885E-04   -0.12505E-03  8240   0.185E-01    0.241E-02
DAV:   8    -0.908405728625E+03   -0.19387E-04   -0.19979E-04  6392   0.622E-02    0.114E-02
DAV:   9    -0.908405738317E+03   -0.96918E-05   -0.42076E-05  4344   0.385E-02
   1 F= -.90840574E+03 E0= -.90840574E+03  d E =-.160034E-58
```

Its density was then held while many empty bands were found on other meshes. ε₂ is the sum of the squared dipoles of all the vertical transitions at each energy, broadened by Gaussians of 0.1 eV, since tetrahedra need too much memory in so large a cell. This treats electrons and holes as independent, so it has no excitons, no local fields and no transitions that need a phonon. These are the optical run's main settings.

```
ENCUT = 600
NBANDS = 455
ISMEAR = 0
SIGMA = 0.1
METAGGA = R2SCAN
LUSE_VDW = True
BPARAM = 11.95
CPARAM = 0.0093
ICHARG = 11
LOPTICS = True
OMEGAMAX = 120
NEDOS = 12001
CSHIFT = 1e-06
```

#### Convergence

Both meshes are moved off Γ by half a step, along each axis that has more than one point. A point that lies right on a light band's edge gives that edge too much weight. Here the edge isn't at Γ, so the mesh whose least direct gap is nearer the true one may overshoot, and the other fall short.

On the 3×2×1 mesh VASP's real part begins with the static tensor:

```
  frequency dependent      REAL DIELECTRIC FUNCTION (independent particle, no local field effects) density-density
     E(ev)        X           Y           Z
    0.000000    8.082559    6.381472    7.309117
```

On the 4×3×2 mesh VASP's real part begins with the static tensor:

```
  frequency dependent      REAL DIELECTRIC FUNCTION (independent particle, no local field effects) density-density
     E(ev)        X           Y           Z
    0.000000    8.796558    6.465060    7.333013
```

| Mesh | Distinct points | Bands | Complete to (eV) | Least direct gap (eV) | ε₁(0) along x | Along y | Along z | Mean |
| --- | --- | --- | --- | --- | --- | --- | --- | --- |
| 3×2×1 | 3 | 464 | 22.7 | 1.189 | 8.078 | 6.378 | 7.305 | 7.254 |
| 4×3×2 | 12 | 464 | 22.62 | 1.022 | 8.787 | 6.462 | 7.329 | 7.526 |

A run is complete up to its top band's lowest level, measured from the valence top. VASP rounds the number of bands up to suit its processors, so two meshes can have unlike numbers. The finer mesh is the one used from here on. As a check, the static limit was also summed directly from the dipoles at the mesh's points, as ε = 1 + (8π e²/V) Σ w r²/ΔE, where r² is the squared dipole as a mean over x, y and z, with e² = 14.400 eV Å, V = 841.35 Å³ and w each point's weight with its spins. That gives 7.526, against 7.532 from VASP. Up to 20 eV, where both runs are complete, this sum is 7.051 on the coarser mesh and 7.324 on the finer. The table shows how this sum and the oscillator strengths build up with the transitions' energy.

| Up to (eV) | ε₁(0) so far | Electrons' worth of strength |
| --- | --- | --- |
| 2 | 2.097 | 1.58 |
| 3 | 3.620 | 7.31 |
| 4 | 4.781 | 15.99 |
| 5 | 5.528 | 24.94 |
| 6 | 5.920 | 32.09 |
| 7 | 6.151 | 38.00 |
| 8 | 6.372 | 45.66 |
| 9 | 6.610 | 56.13 |
| 10 | 6.814 | 67.33 |
| 12 | 7.095 | 87.72 |
| 14 | 7.198 | 98.15 |
| 16 | 7.258 | 106.34 |
| 18 | 7.295 | 112.82 |
| 20 | 7.324 | 119.13 |
| 22 | 7.349 | 125.98 |
| 24 | 7.374 | 133.98 |
| 26 | 7.396 | 142.37 |
| 28 | 7.416 | 151.31 |
| 30 | 7.431 | 159.02 |
| all | 7.526 | 237.52 |

A complete set of bands would give about the cell's 432 electrons, so 194 are missing, all in transitions above 22.62 eV. One electron's strength at the energy ΔE adds (4π e² ħ²/mV)/ΔE² = 1.64 eV²/ΔE² to the static permittivity. So the permittivity here is too low, by at most 194 × 1.64/22.62² = 0.62, and by less as far as those transitions lie higher.

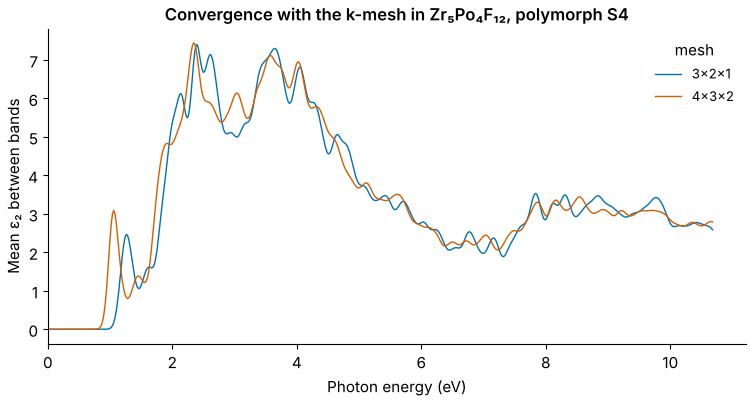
The mean ε₂ of transitions between bands on each k-mesh, as calculated, with no shift and no further smoothing.

#### The gap

The band edges were sought on the finer mesh and in a further run at the held density, at Γ and at the band edges' own points. These are VASP's levels in eV round the gap, where the edges and the least direct gap lie.

```
 k-point     2 :       0.0000    0.3333    0.0000
  band No.  band energies     occupation
    215       3.2534      2.00000
    216       3.4705      2.00000
    217       4.1800      0.00000
    218       4.3738      0.00000
 k-point     3 :       0.0000    0.3333    0.5000
  band No.  band energies     occupation
    215       3.2581      2.00000
    216       3.4632      2.00000
    217       4.1576      0.00000
    218       4.3755      0.00000
```

So r²SCAN+rVV10 has the valence top at (0, 0.333, 0) and the conduction bottom at (0, 0.333, 0.5), and its gap is 4.1576 − 3.4705 = 0.687 eV. The least direct gap is 0.694 eV, at (0, 0.333, 0.5).

A semilocal functional tends to make gaps too narrow, so the levels were calculated again in the hybrid HSE06. A gap needs fewer k-points than a spectrum does. It was run at 500 eV on a 3×2×1 mesh, with the band edges' own points added at no weight where the mesh lacks them. r²SCAN was run first with the same settings and no rVV10, to give the starting orbitals and a gap to compare with.

```
 k-point     3 :       0.0000    0.5000    0.0000
  band No.  band energies     occupation
    215       3.2949      2.00000
    216       3.4950      2.00000
    217       4.2009      0.00000
    218       4.4032      0.00000
 k-point     6 :       0.0000    0.3333    0.5000
  band No.  band energies     occupation
    215       3.2763      2.00000
    216       3.4830      2.00000
    217       4.1910      0.00000
    218       4.4127      0.00000
```

Its gap is 4.1910 − 3.4950 = 0.696 eV, and its least direct gap among these few points 0.706 eV. The hybrid then took these settings and cycles.

```
ENCUT = 500
NBANDS = 248
GGA = PE
LHFCALC = True
HFSCREEN = 0.20787
PRECFOCK = Fast
```

```
       N       E                     dE             d eps       ncg     rms          rms(c)
DAV:   1    -0.345776092297E+03   -0.34578E+03   -0.15614E+01  4264   0.129E+01    0.339E+00
DAV:   2    -0.345962915328E+03   -0.18682E+00   -0.10238E+00  5392   0.517E+00    0.284E+00
DAV:   3    -0.345971732599E+03   -0.88173E-02   -0.83231E-02  5224   0.173E+00    0.226E+00
DAV:   4    -0.345983298051E+03   -0.11565E-01   -0.37790E-02  3960   0.766E-01    0.178E+00
DAV:   5    -0.345995438741E+03   -0.12141E-01   -0.16572E-02  4400   0.425E-01    0.140E+00
DAV:   6    -0.346003247829E+03   -0.78091E-02   -0.42553E-03  2512   0.293E-01    0.110E+00
DAV:   7    -0.346008286170E+03   -0.50383E-02   -0.29907E-03  2248   0.244E-01    0.861E-01
DAV:   8    -0.346011815105E+03   -0.35289E-02   -0.21879E-03  2240   0.258E-01    0.678E-01
DAV:   9    -0.346014175867E+03   -0.23608E-02   -0.18847E-03  2144   0.235E-01    0.537E-01
DAV:  10    -0.346016030679E+03   -0.18548E-02   -0.15485E-03  2064   0.242E-01    0.426E-01
DAV:  11    -0.346017091968E+03   -0.10613E-02   -0.12149E-03  1912   0.211E-01    0.336E-01
DAV:  12    -0.346017708800E+03   -0.61683E-03   -0.82891E-04  1800   0.205E-01    0.259E-01
DAV:  13    -0.346018164634E+03   -0.45583E-03   -0.85732E-04  1856   0.183E-01    0.203E-01
DAV:  14    -0.346018578304E+03   -0.41367E-03   -0.10005E-03  1888   0.176E-01
   1 F= -.34601858E+03 E0= -.34601858E+03  d E =-.188130E-11
```

These are its levels at every point that was run.

```
 k-point     1 :       0.0000    0.0000    0.0000
  band No.  band energies     occupation
    215       3.2224      2.00000
    216       3.3501      2.00000
    217       4.3897      0.00000
    218       4.6793      0.00000
 k-point     2 :       0.3333    0.0000    0.0000
  band No.  band energies     occupation
    215       2.6028      2.00000
    216       2.9322      2.00000
    217       4.7704      0.00000
    218       4.8452      0.00000
 k-point     3 :       0.0000    0.5000    0.0000
  band No.  band energies     occupation
    215       3.1394      2.00000
    216       3.3751      2.00000
    217       4.3740      0.00000
    218       4.6371      0.00000
 k-point     4 :       0.3333    0.5000    0.0000
  band No.  band energies     occupation
    215       2.6173      2.00000
    216       2.8517      2.00000
    217       4.7587      0.00000
    218       4.8544      0.00000
 k-point     5 :       0.0000    0.3333    0.0000
  band No.  band energies     occupation
    215       3.1166      2.00000
    216       3.3685      2.00000
    217       4.3812      0.00000
    218       4.6468      0.00000
 k-point     6 :       0.0000    0.3333    0.5000
  band No.  band energies     occupation
    215       3.1206      2.00000
    216       3.3614      2.00000
    217       4.3582      0.00000
    218       4.6485      0.00000
```

The valence top lies at (0, 0.5, 0) and the conduction bottom at (0, 0.333, 0.5), so the gap is 4.3582 − 3.3751 = 0.983 eV. Among these points the least direct gap is 0.997 eV, at (0, 0.333, 0.5). At the same settings the hybrid thus changes the gap by +0.287 eV. Those settings, with no rVV10, a lower cutoff and fewer points, take the gap from r²SCAN+rVV10's 0.687 to 0.696 eV, which no error bar here covers. Against the gap of the spectrum's own bands, HSE06's lies 0.9831 − 0.6871 = 0.2960 eV higher. Moving all their empty levels up by that puts their least direct gap at 0.694 + 0.296 = 0.99 eV.

For an error bar both were run again on a 2×2×1 mesh. First r²SCAN, then HSE06:

```
 k-point     3 :       0.0000    0.5000    0.0000
  band No.  band energies     occupation
    215       3.2850      2.00000
    216       3.4934      2.00000
    217       4.2018      0.00000
    218       4.3969      0.00000
 k-point     6 :       0.0000    0.3333    0.5000
  band No.  band energies     occupation
    215       3.2667      2.00000
    216       3.4812      2.00000
    217       4.1921      0.00000
    218       4.4063      0.00000
```

```
 k-point     3 :       0.0000    0.5000    0.0000
  band No.  band energies     occupation
    215       3.1235      2.00000
    216       3.3604      2.00000
    217       4.3873      0.00000
    218       4.6326      0.00000
 k-point     6 :       0.0000    0.3333    0.5000
  band No.  band energies     occupation
    215       3.1047      2.00000
    216       3.3470      2.00000
    217       4.3716      0.00000
    218       4.6439      0.00000
```

Here the gaps are 4.1921 − 3.4934 = 0.699 eV and 4.3716 − 3.3604 = 1.011 eV, so the hybrid's change is +0.313 eV. HSE06's gaps on the two meshes differ by |0.9831 − 1.0112| = 0.0281 eV.

Heavy atoms' orbitals make up part of the band edges, so r²SCAN was also run with spinors and spin–orbit coupling, self-consistently on a 2×2×1 mesh with the band edges' own points added. Without the coupling it gave edges that are already printed above. These are the edges with it, where each level holds one electron.

```
 k-point     1 :       0.0000    0.0000    0.0000
  band No.  band energies     occupation
    429       3.4615      1.00000
    430       3.4615      1.00000
    431       3.8040      1.00000
    432       3.8041      1.00000
    433       4.3157      0.00000
    434       4.3157      0.00000
    435       4.4586      0.00000
    436       4.4586      0.00000
 k-point     6 :       0.0000    0.3333    0.5000
  band No.  band energies     occupation
    429       3.5024      1.00000
    430       3.5115      1.00000
    431       3.6901      1.00000
    432       3.7163      1.00000
    433       4.2295      0.00000
    434       4.2612      0.00000
    435       4.4298      0.00000
    436       4.4338      0.00000
```

The gap goes from 4.1921 − 3.4934 = 0.699 eV to 4.2295 − 3.8041 = 0.425 eV, a change of -0.273 eV. Added to HSE06's gap, that gives 0.71 eV. The spectrum below leaves the coupling out.

#### Which transitions are allowed

A transition's oscillator strength along an axis is f = ΔE |r|² / (ħ²/2m), with r the dipole between its two states, read from VASP's file WAVEDER. It is added up over degenerate levels, for one spin. ħ²/2m is 3.810 eV Å². Here and below, physical constants are CODATA's. V1 is the highest filled band and C1 the lowest empty one. Here a transition counts as allowed if f reaches 0.05 along some axis, as forbidden if it stays under 0.001, and as weak in between. These are the lowest at the points of the further run, among those from at most the 11 highest filled bands to at most the 7 lowest empty ones, with r²SCAN+rVV10's own energies.

At (-0.125, -0.167, 0.25):

| ΔE (eV) | From | To | r² along x, y, z (Å²) | f along x | f along y | f along z | Kind |
| --- | --- | --- | --- | --- | --- | --- | --- |
| 1.022 | V1 (Po p 72% and Zr d 19%) | C1 (Zr d 69% and Po p 16%) | 0.8082, 0.1049, 0.0912 | 0.2167 | 0.0281 | 0.0244 | allowed |
| 1.081 | V2 (Po p 62% and Zr d 28%) | C1 (Zr d 69% and Po p 16%) | 1.0665, 0.0356, 0.1461 | 0.3027 | 0.0101 | 0.0415 | allowed |
| 1.138 | V1 (Po p 72% and Zr d 19%) | C2 (Zr d 80%) | 0.0340, 0.0006, 0.0037 | 0.0102 | 0.0002 | 0.0011 | weak |
| 1.198 | V2 (Po p 62% and Zr d 28%) | C2 (Zr d 80%) | 0.0685, 0.0067, 0.0094 | 0.0215 | 0.0021 | 0.0030 | weak |
| 1.341 | V3 (Po p 68% and Zr d 23%) | C1 (Zr d 69% and Po p 16%) | 0.8100, 0.0013, 0.0568 | 0.2852 | 0.0004 | 0.0200 | allowed |
| 1.429 | V1 (Po p 72% and Zr d 19%) | C3 (Zr d 83%) | 0.0369, 0.1370, 0.1199 | 0.0138 | 0.0514 | 0.0450 | allowed |
| 1.436 | V4 (Po p 61% and Zr d 31%) | C1 (Zr d 69% and Po p 16%) | 0.3392, 0.0131, 0.0218 | 0.1278 | 0.0049 | 0.0082 | allowed |
| 1.457 | V3 (Po p 68% and Zr d 23%) | C2 (Zr d 80%) | 0.1022, 0.0063, 0.0089 | 0.0391 | 0.0024 | 0.0034 | weak |
| 1.488 | V2 (Po p 62% and Zr d 28%) | C3 (Zr d 83%) | 0.0436, 0.0232, 0.0082 | 0.0170 | 0.0091 | 0.0032 | weak |
| 1.552 | V4 (Po p 61% and Zr d 31%) | C2 (Zr d 80%) | 0.0005, 0.0015, 0.0006 | 0.0002 | 0.0006 | 0.0003 | forbidden |
| 1.566 | V1 (Po p 72% and Zr d 19%) | C4 (Zr d 84%) | 0.0020, 0.0010, 0.0160 | 0.0008 | 0.0004 | 0.0066 | weak |
| 1.626 | V2 (Po p 62% and Zr d 28%) | C4 (Zr d 84%) | 0.0103, 0.0019, 0.0169 | 0.0044 | 0.0008 | 0.0072 | weak |

At (0, 0.333, 0):

| ΔE (eV) | From | To | r² along x, y, z (Å²) | f along x | f along y | f along z | Kind |
| --- | --- | --- | --- | --- | --- | --- | --- |
| 0.709 | V1 (Po p 65% and Zr d 27%) | C1 (Zr d 70% and Po p 14%) | 21.1132, 0.0025, 0.0000 | 3.9317 | 0.0005 | 0.0000 | allowed |
| 0.903 | V1 (Po p 65% and Zr d 27%) | C2 (Zr d 81% and F p 11%) | 0.1008, 0.0018, 0.0005 | 0.0239 | 0.0004 | 0.0001 | weak |
| 0.927 | V2 (Po p 65% and Zr d 29%) | C1 (Zr d 70% and Po p 14%) | 1.1043, 0.0019, 0.0005 | 0.2686 | 0.0005 | 0.0001 | allowed |
| 1.120 | V2 (Po p 65% and Zr d 29%) | C2 (Zr d 81% and F p 11%) | 0.0035, 0.0245, 0.0319 | 0.0010 | 0.0072 | 0.0094 | weak |
| 1.151 | V3 (Po p 66% and Zr d 27%) | C1 (Zr d 70% and Po p 14%) | 0.0147, 0.0031, 0.0108 | 0.0044 | 0.0009 | 0.0033 | weak |
| 1.274 | V4 (Po p 59% and Zr d 34%) | C1 (Zr d 70% and Po p 14%) | 0.2775, 0.0012, 0.0004 | 0.0928 | 0.0004 | 0.0001 | allowed |
| 1.282 | V1 (Po p 65% and Zr d 27%) | C3 (Zr d 83%) | 0.1682, 0.0018, 0.0074 | 0.0566 | 0.0006 | 0.0025 | allowed |
| 1.345 | V3 (Po p 66% and Zr d 27%) | C2 (Zr d 81% and F p 11%) | 0.0929, 0.0016, 0.0010 | 0.0328 | 0.0006 | 0.0003 | weak |
| 1.370 | V1 (Po p 65% and Zr d 27%) | C4 (Zr d 84%) | 0.0036, 0.0005, 0.0181 | 0.0013 | 0.0002 | 0.0065 | weak |
| 1.421 | V5 (Po p 71% and Zr d 15%) | C1 (Zr d 70% and Po p 14%) | 0.0001, 0.7071, 0.1387 | 0.0000 | 0.2637 | 0.0517 | allowed |
| 1.460 | V1 (Po p 65% and Zr d 27%) | C5 (Zr d 86%) | 0.0008, 0.0038, 0.3613 | 0.0003 | 0.0014 | 0.1385 | allowed |
| 1.468 | V4 (Po p 59% and Zr d 34%) | C2 (Zr d 81% and F p 11%) | 0.0023, 0.0005, 0.0049 | 0.0009 | 0.0002 | 0.0019 | weak |

At (0, 0.333, 0.5):

| ΔE (eV) | From | To | r² along x, y, z (Å²) | f along x | f along y | f along z | Kind |
| --- | --- | --- | --- | --- | --- | --- | --- |
| 0.694 | V1 (Po p 67% and Zr d 25%) | C1 (Zr d 71% and Po p 13%) | 23.6490, 0.0030, 0.0002 | 4.3102 | 0.0006 | 0.0000 | allowed |
| 0.900 | V2 (Po p 63% and Zr d 30%) | C1 (Zr d 71% and Po p 13%) | 0.7244, 0.0017, 0.0004 | 0.1710 | 0.0004 | 0.0001 | allowed |
| 0.912 | V1 (Po p 67% and Zr d 25%) | C2 (Zr d 81% and F p 11%) | 0.1003, 0.0006, 0.0055 | 0.0240 | 0.0001 | 0.0013 | weak |
| 1.117 | V2 (Po p 63% and Zr d 30%) | C2 (Zr d 81% and F p 11%) | 0.0010, 0.0243, 0.0253 | 0.0003 | 0.0071 | 0.0074 | weak |
| 1.129 | V3 (Po p 66% and Zr d 27%) | C1 (Zr d 71% and Po p 13%) | 0.0111, 0.0022, 0.0103 | 0.0033 | 0.0006 | 0.0030 | weak |
| 1.250 | V4 (Po p 59% and Zr d 34%) | C1 (Zr d 71% and Po p 13%) | 0.2755, 0.0010, 0.0002 | 0.0904 | 0.0003 | 0.0001 | allowed |
| 1.297 | V1 (Po p 67% and Zr d 25%) | C3 (Zr d 82%) | 0.0964, 0.0019, 0.0002 | 0.0328 | 0.0006 | 0.0001 | weak |
| 1.347 | V3 (Po p 66% and Zr d 27%) | C2 (Zr d 81% and F p 11%) | 0.0939, 0.0023, 0.0053 | 0.0332 | 0.0008 | 0.0019 | weak |
| 1.359 | V5 (Po p 71% and Zr d 15%) | C1 (Zr d 71% and Po p 13%) | 0.0002, 0.6612, 0.0990 | 0.0001 | 0.2358 | 0.0353 | allowed |
| 1.363 | V1 (Po p 67% and Zr d 25%) | C4 (Zr d 85%) | 0.0108, 0.0016, 0.0106 | 0.0039 | 0.0006 | 0.0038 | weak |
| 1.442 | V1 (Po p 67% and Zr d 25%) | C5 (Zr d 88%) | 0.0011, 0.0132, 0.5985 | 0.0004 | 0.0050 | 0.2264 | allowed |
| 1.468 | V4 (Po p 59% and Zr d 34%) | C2 (Zr d 81% and F p 11%) | 0.0022, 0.0003, 0.0025 | 0.0009 | 0.0001 | 0.0010 | forbidden |

At Γ:

| ΔE (eV) | From | To | r² along x, y, z (Å²) | f along x | f along y | f along z | Kind |
| --- | --- | --- | --- | --- | --- | --- | --- |
| 0.748 | V1 (Po p 64% and Zr d 28%) | C1 (Zr d 66% and Po p 16%) | 17.9139, 0.0010, 0.0000 | 3.5189 | 0.0002 | 0.0000 | allowed |
| 0.843 | V2 (Po p 72% and Zr d 20%) | C1 (Zr d 66% and Po p 16%) | 0.0080, 0.5736, 0.0351 | 0.0018 | 0.1269 | 0.0078 | allowed |
| 0.945 | V1 (Po p 64% and Zr d 28%) | C2 (Zr d 82%) | 0.1332, 0.0006, 0.0006 | 0.0330 | 0.0002 | 0.0001 | weak |
| 1.039 | V2 (Po p 72% and Zr d 20%) | C2 (Zr d 82%) | 0.0009, 0.0000, 0.0052 | 0.0002 | 0.0000 | 0.0014 | weak |
| 1.044 | V3 (Po p 69% and Zr d 25%) | C1 (Zr d 66% and Po p 16%) | 4.9574, 0.0001, 0.0005 | 1.3589 | 0.0000 | 0.0001 | allowed |
| 1.208 | V4 (Po p 57% and Zr d 37%) | C1 (Zr d 66% and Po p 16%) | 0.1373, 0.0006, 0.0005 | 0.0435 | 0.0002 | 0.0002 | weak |
| 1.223 | V1 (Po p 64% and Zr d 28%) | C3 (Zr d 83%) | 0.0827, 0.0000, 0.0025 | 0.0265 | 0.0000 | 0.0008 | weak |
| 1.241 | V3 (Po p 69% and Zr d 25%) | C2 (Zr d 82%) | 0.0218, 0.0180, 0.0289 | 0.0071 | 0.0059 | 0.0094 | weak |
| 1.317 | V2 (Po p 72% and Zr d 20%) | C3 (Zr d 83%) | 0.0000, 0.4644, 0.1946 | 0.0000 | 0.1605 | 0.0673 | allowed |
| 1.384 | V1 (Po p 64% and Zr d 28%) | C4 (Zr d 84%) | 0.0028, 0.0000, 0.0055 | 0.0010 | 0.0000 | 0.0020 | weak |
| 1.404 | V4 (Po p 57% and Zr d 37%) | C2 (Zr d 82%) | 0.0003, 0.0003, 0.0014 | 0.0001 | 0.0001 | 0.0005 | forbidden |
| 1.478 | V2 (Po p 72% and Zr d 20%) | C4 (Zr d 84%) | 0.0063, 0.0215, 0.0077 | 0.0024 | 0.0083 | 0.0030 | weak |

The lowest transition, at (0, 0.333, 0.5), goes from Po p 67% and Zr d 25% to Zr d 71% and Po p 13%. It is allowed, with f = 4.310 along x.

#### The spectrum

These are rows of VASP's imaginary part, every 0.1 eV and then every 0.5, on the 4×3×2 mesh, from just under the gap, before any shift.

```
  frequency dependent IMAGINARY DIELECTRIC FUNCTION (independent particle, no local field effects) density-density
     E(ev)      X         Y         Z
    0.400000    0.000000    0.000000    0.000000
    0.500000    0.000000    0.000000    0.000000
    0.600000    0.000000    0.000000    0.000000
    0.700000    0.000094    0.000004    0.000007
    0.800000    0.025506    0.001126    0.002023
    0.900000    1.008884    0.041765    0.085047
    1.000000    6.195196    0.273824    0.574037
    1.100000    7.059576    0.557750    0.701562
    1.200000    2.836338    0.569751    0.276974
    1.300000    1.515303    0.561591    0.331870
    1.400000    1.715265    1.410806    0.671011
    1.500000    1.636858    1.456620    0.847486
    1.600000    1.358202    1.448050    1.209814
    1.700000    2.822234    2.424080    2.819523
    1.800000    5.258573    2.603172    4.830105
    1.900000    5.903630    2.346942    6.182345
    2.000000    4.913646    2.944237    6.593771
    2.100000    4.953113    3.898882    6.892335
    2.200000    6.834742    3.964526    6.834184
    2.300000    9.302413    4.465344    7.455880
    2.400000   10.052788    4.026244    7.218951
    2.500000    8.321259    3.970679    6.035813
    2.600000    8.388117    3.440683    5.769674
    2.700000    7.424467    2.786781    6.479055
    2.800000    7.366122    2.875023    5.951209
    2.900000    7.931536    3.659474    5.377391
    3.000000    7.579851    4.515642    6.159619
    3.100000    7.038040    4.682496    6.130307
    3.200000    6.824241    4.091622    5.458897
    3.300000    7.199514    4.273712    6.046873
    3.400000    7.747268    5.048416    6.380135
    3.500000    8.165353    6.095044    6.391460
    3.600000    8.235101    6.214914    6.898282
    3.700000    7.629339    5.814789    7.214602
    3.800000    7.169504    6.150724    6.432208
    3.900000    6.649038    6.495133    5.655088
    4.000000    7.519080    7.306539    5.859223
    4.100000    7.399544    6.743386    5.525418
    4.200000    6.612384    5.893691    4.923222
    4.300000    6.790941    5.848511    4.717907
    4.400000    6.093107    6.016859    4.594337
    4.500000    4.875208    5.799643    4.717307
    4.600000    4.504749    5.447653    4.953935
    4.700000    4.029347    5.104167    4.535458
    4.800000    3.770450    4.732844    3.841288
    4.900000    3.813124    4.200662    3.537027
    5.000000    3.646429    3.771738    3.590621
    5.100000    3.641925    3.937062    3.807683
    5.200000    3.439761    3.781157    3.617402
    5.300000    3.003500    3.787366    3.401435
    5.400000    2.798504    4.038899    3.208508
    5.500000    3.031583    4.007253    3.119816
    5.600000    2.983232    4.142612    3.403835
    5.700000    2.556339    3.838269    3.802422
    5.800000    2.136587    3.461405    3.450735
    5.900000    1.761566    3.173342    3.421034
    6.000000    1.553842    2.960561    3.567864
    6.100000    1.620058    3.052934    3.249749
    6.200000    1.639007    3.110222    2.938867
    6.300000    1.549161    2.907101    2.497429
    6.400000    1.609474    2.688791    2.248229
    6.500000    1.688204    2.926567    2.179494
    6.600000    1.550615    2.983783    2.012482
    6.700000    1.573106    3.172071    2.133164
    6.800000    1.732076    2.814066    2.142998
    6.900000    1.673366    2.612448    2.419418
    7.000000    1.593068    2.840735    2.822189
    7.100000    1.538959    2.998127    2.533081
    7.200000    1.488122    2.619273    2.135004
    7.300000    1.733034    2.390780    2.345432
    7.400000    2.068758    2.623939    2.625544
    7.500000    2.099593    2.852916    2.754002
    7.600000    2.184331    2.807436    2.694893
    7.700000    2.903986    2.693264    2.894721
    7.800000    3.416124    2.881982    3.269390
    7.900000    3.498596    3.026880    3.272401
    8.000000    3.067659    2.723895    3.023984
    8.100000    3.659124    2.722192    3.292451
    8.200000    3.804976    2.889200    3.280447
    8.300000    3.250793    3.039179    3.064056
    8.400000    3.348377    3.147422    3.041367
    8.500000    3.998572    3.086759    3.109378
    8.600000    3.986722    3.044060    2.969930
    8.700000    3.402283    3.035419    2.835400
    8.800000    2.989837    3.048145    3.037316
    8.900000    2.948178    3.126457    3.256251
    9.000000    2.979529    2.998606    3.218196
    9.100000    2.874013    2.880561    3.110513
    9.200000    2.933184    2.945367    3.334399
    9.300000    2.711154    3.094487    3.187117
    9.400000    2.569926    3.287818    3.023823
    9.500000    2.763296    3.426010    2.996567
    9.600000    2.689272    3.539706    3.005043
    9.700000    2.467994    3.672729    3.129044
    9.800000    2.503420    3.646958    3.062283
    9.900000    2.606644    3.469584    2.959478
   10.000000    2.586924    3.187239    2.755599
   10.100000    2.534640    2.985810    2.679588
   10.200000    2.581109    2.884149    2.564753
   10.300000    2.637297    2.999814    2.595851
   10.400000    2.576523    3.062630    2.642675
   10.500000    2.535567    2.896581    2.658236
   10.600000    2.651235    2.810516    2.826086
   11.000000    2.547006    2.419576    2.422613
   11.500000    2.014833    2.148068    2.322908
   12.000000    1.583160    1.610058    1.632770
   12.500000    1.179555    1.242482    1.197400
   13.000000    1.049419    1.082832    0.872415
   13.500000    0.845395    0.833683    0.818043
   14.000000    0.747863    0.828435    0.765087
   14.500000    0.680465    0.732821    0.728529
   15.000000    0.715450    0.678199    0.680740
   15.500000    0.744186    0.665431    0.673493
   16.000000    0.633509    0.584758    0.586647
   16.500000    0.526654    0.518116    0.531428
   17.000000    0.436864    0.472487    0.503280
   17.500000    0.430842    0.462615    0.471356
   18.000000    0.408528    0.436030    0.443968
   18.500000    0.427196    0.431264    0.418852
   19.000000    0.423105    0.435666    0.412563
   19.500000    0.427503    0.425485    0.404651
   20.000000    0.424398    0.431253    0.422376
   20.500000    0.433208    0.415032    0.426455
   21.000000    0.414436    0.408999    0.402941
   21.500000    0.434433    0.424705    0.410549
   22.000000    0.463105    0.429038    0.419604
   22.500000    0.482318    0.421696    0.415247
```

Every transition under 30 eV was moved up by the 0.296 eV that brings the gap to HSE06's, with its dipole kept, and ε₁ was found again. That takes the mean static permittivity from 7.53 to 6.97, with principal values from 5.84 to 8.02.

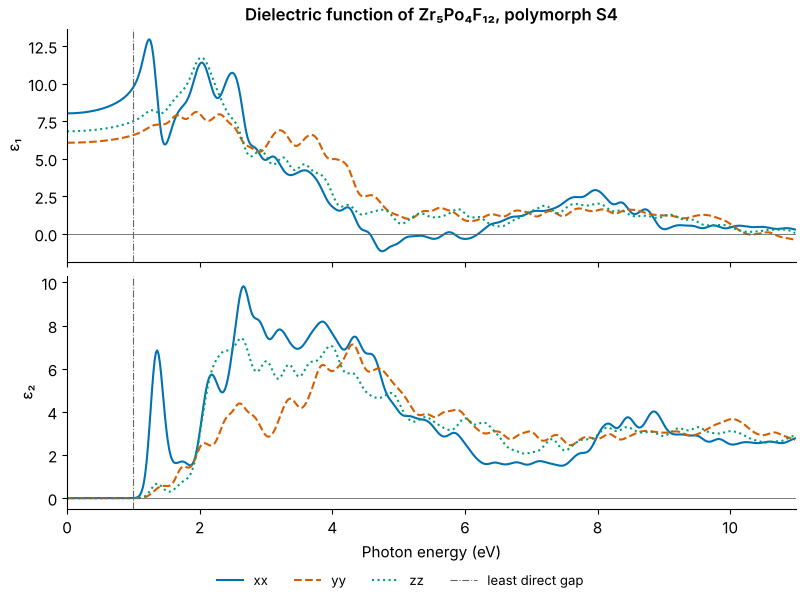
The real (top) and imaginary (bottom) diagonal parts of the dielectric tensor from independent transitions in r²SCAN+rVV10, moved up by 0.30 eV to HSE06's gap, smoothed by 0.05 eV.

The table gives the tensor that results, in the axes above, each value as a mean over 0.02 eV. The complex index is n + ik = √ε, the absorption coefficient is α = 4πk/λ, and the reflectance face on is |(√ε − 1)/(√ε + 1)|². In the table n, k and α are those of the mean of the tensor's diagonal, and R is the mean over its three principal polarisations.

| Energy (eV) | ε₁ xx | ε₁ yy | ε₁ zz | ε₁ xy | ε₁ xz | ε₁ yz | ε₂ xx | ε₂ yy | ε₂ zz | ε₂ xy | ε₂ xz | ε₂ yz | n | k | α (1/µm) | R (%) |
| --- | --- | --- | --- | --- | --- | --- | --- | --- | --- | --- | --- | --- | --- | --- | --- | --- |
| 0.0 | 8.02 | 6.07 | 6.83 | 0.02 | 0.00 | 0.47 | 0.00 | 0.00 | 0.00 | 0.00 | 0.00 | 0.00 | 2.640 | 0.000 | 0.00 | 20.2 |
| 0.1 | 8.03 | 6.07 | 6.83 | 0.02 | 0.00 | 0.47 | 0.00 | 0.00 | 0.00 | 0.00 | 0.00 | 0.00 | 2.641 | 0.000 | 0.00 | 20.2 |
| 0.2 | 8.06 | 6.08 | 6.85 | 0.02 | 0.00 | 0.47 | 0.00 | 0.00 | 0.00 | 0.00 | 0.00 | 0.00 | 2.645 | 0.000 | 0.00 | 20.3 |
| 0.3 | 8.11 | 6.10 | 6.87 | 0.02 | 0.00 | 0.48 | 0.00 | 0.00 | 0.00 | 0.00 | 0.00 | 0.00 | 2.651 | 0.000 | 0.00 | 20.3 |
| 0.4 | 8.19 | 6.13 | 6.91 | 0.02 | 0.00 | 0.48 | 0.00 | 0.00 | 0.00 | 0.00 | 0.00 | 0.00 | 2.660 | 0.000 | 0.00 | 20.5 |
| 0.5 | 8.29 | 6.17 | 6.96 | 0.02 | 0.00 | 0.48 | 0.00 | 0.00 | 0.00 | 0.00 | 0.00 | 0.00 | 2.673 | 0.000 | 0.00 | 20.6 |
| 0.6 | 8.43 | 6.22 | 7.03 | 0.02 | 0.00 | 0.49 | 0.00 | 0.00 | 0.00 | 0.00 | 0.00 | 0.00 | 2.688 | 0.000 | 0.00 | 20.8 |
| 0.7 | 8.62 | 6.28 | 7.11 | 0.03 | 0.00 | 0.50 | 0.00 | 0.00 | 0.00 | 0.00 | 0.00 | 0.00 | 2.708 | 0.000 | 0.00 | 21.1 |
| 0.8 | 8.86 | 6.36 | 7.21 | 0.03 | 0.00 | 0.50 | 0.00 | 0.00 | 0.00 | 0.00 | 0.00 | 0.00 | 2.734 | 0.000 | 0.00 | 21.4 |
| 0.9 | 9.20 | 6.45 | 7.33 | 0.03 | 0.00 | 0.51 | 0.00 | 0.00 | 0.00 | 0.00 | 0.00 | 0.00 | 2.768 | 0.000 | 0.00 | 21.8 |
| 1.0 | 9.72 | 6.57 | 7.49 | 0.04 | 0.00 | 0.51 | 0.00 | 0.00 | 0.00 | 0.00 | 0.00 | 0.00 | 2.816 | 0.000 | 0.00 | 22.4 |
| 1.1 | 10.68 | 6.74 | 7.72 | 0.05 | -0.01 | 0.51 | 0.03 | 0.00 | 0.00 | 0.00 | 0.00 | 0.00 | 2.894 | 0.002 | 0.02 | 23.3 |
| 1.2 | 12.88 | 6.99 | 8.08 | 0.07 | -0.03 | 0.46 | 1.13 | 0.05 | 0.10 | -0.02 | -0.02 | -0.05 | 3.053 | 0.070 | 0.85 | 25.1 |
| 1.3 | 12.76 | 7.26 | 8.31 | 0.17 | -0.03 | 0.52 | 6.40 | 0.29 | 0.60 | 0.03 | -0.08 | -0.23 | 3.098 | 0.393 | 5.17 | 26.5 |
| 1.4 | 6.55 | 7.28 | 7.93 | 0.08 | 0.02 | 0.77 | 6.84 | 0.57 | 0.68 | 0.24 | -0.15 | -0.19 | 2.738 | 0.493 | 6.99 | 24.6 |
| 1.5 | 5.74 | 7.29 | 8.23 | -0.14 | 0.20 | 0.76 | 2.74 | 0.56 | 0.27 | 0.18 | -0.14 | -0.03 | 2.672 | 0.222 | 3.38 | 21.4 |
| 1.6 | 7.43 | 7.79 | 8.87 | -0.16 | 0.25 | 0.58 | 1.52 | 0.61 | 0.34 | -0.02 | 0.11 | -0.07 | 2.837 | 0.145 | 2.36 | 23.0 |
| 1.7 | 8.33 | 7.93 | 9.35 | 0.01 | 0.03 | 0.64 | 1.70 | 1.45 | 0.68 | -0.09 | 0.16 | -0.51 | 2.930 | 0.218 | 3.76 | 24.4 |
| 1.8 | 8.70 | 7.51 | 9.81 | 0.02 | 0.02 | 1.19 | 1.66 | 1.41 | 0.86 | 0.07 | 0.00 | -0.68 | 2.954 | 0.222 | 4.04 | 24.6 |
| 1.9 | 9.97 | 8.09 | 10.89 | -0.11 | 0.16 | 1.68 | 1.39 | 1.48 | 1.25 | -0.05 | 0.04 | -0.59 | 3.114 | 0.220 | 4.24 | 26.5 |
| 2.0 | 11.57 | 8.10 | 11.87 | 0.10 | 0.11 | 2.44 | 2.92 | 2.47 | 2.89 | -0.15 | 0.20 | -0.27 | 3.269 | 0.422 | 8.56 | 28.6 |
| 2.1 | 11.13 | 7.42 | 11.54 | 0.17 | -0.01 | 2.72 | 5.31 | 2.56 | 4.90 | 0.08 | 0.15 | 0.86 | 3.235 | 0.658 | 14.00 | 28.7 |
| 2.2 | 9.30 | 7.66 | 10.28 | 0.03 | 0.07 | 2.31 | 5.92 | 2.36 | 6.19 | 0.14 | 0.18 | 1.47 | 3.111 | 0.775 | 17.29 | 28.3 |
| 2.3 | 8.89 | 8.09 | 9.21 | -0.02 | -0.13 | 2.15 | 4.89 | 2.99 | 6.64 | 0.10 | 0.25 | 2.11 | 3.058 | 0.791 | 18.44 | 27.9 |
| 2.4 | 10.23 | 7.58 | 8.15 | -0.05 | -0.06 | 1.25 | 4.96 | 3.83 | 6.89 | 0.10 | 0.15 | 2.51 | 3.063 | 0.854 | 20.77 | 28.7 |
| 2.5 | 10.93 | 7.25 | 7.67 | -0.13 | -0.34 | 1.13 | 6.95 | 3.96 | 6.82 | 0.01 | 0.24 | 2.42 | 3.088 | 0.957 | 24.26 | 29.4 |
| 2.6 | 9.82 | 6.53 | 6.94 | 0.05 | -0.26 | 0.41 | 9.53 | 4.57 | 7.52 | -0.04 | -0.18 | 3.20 | 3.030 | 1.189 | 31.34 | 30.8 |
| 2.7 | 6.40 | 5.83 | 5.34 | -0.07 | -0.14 | -0.81 | 9.89 | 4.02 | 7.18 | 0.08 | -0.13 | 2.70 | 2.740 | 1.283 | 35.12 | 30.2 |
| 2.8 | 5.87 | 5.71 | 5.07 | 0.01 | 0.14 | -1.14 | 8.19 | 3.90 | 5.95 | -0.06 | -0.20 | 1.85 | 2.620 | 1.147 | 32.54 | 28.0 |
| 2.9 | 5.35 | 5.36 | 5.72 | 0.05 | 0.12 | -1.00 | 8.41 | 3.43 | 5.82 | 0.07 | 0.20 | 1.20 | 2.599 | 1.132 | 33.28 | 27.2 |
| 3.0 | 4.76 | 5.76 | 5.23 | 0.01 | -0.13 | -0.69 | 7.42 | 2.81 | 6.54 | 0.13 | 0.20 | 1.01 | 2.542 | 1.100 | 33.44 | 26.6 |
| 3.1 | 5.32 | 6.58 | 4.44 | -0.19 | -0.30 | -0.68 | 7.38 | 2.91 | 5.88 | 0.14 | 0.06 | 0.92 | 2.560 | 1.053 | 33.08 | 26.6 |
| 3.2 | 4.70 | 6.97 | 5.00 | -0.17 | -0.20 | -0.43 | 7.95 | 3.68 | 5.36 | -0.08 | -0.21 | 0.66 | 2.597 | 1.090 | 35.36 | 27.2 |
| 3.3 | 3.97 | 6.71 | 5.12 | -0.08 | 0.00 | -0.13 | 7.54 | 4.51 | 6.21 | -0.11 | -0.13 | 0.91 | 2.580 | 1.179 | 39.45 | 28.0 |
| 3.4 | 3.88 | 5.89 | 4.15 | 0.04 | 0.00 | -0.32 | 7.00 | 4.66 | 6.10 | -0.11 | -0.08 | 1.12 | 2.466 | 1.201 | 41.37 | 27.1 |
| 3.5 | 4.14 | 5.85 | 4.41 | 0.06 | 0.03 | -0.42 | 6.88 | 4.11 | 5.47 | -0.01 | 0.04 | 1.01 | 2.459 | 1.115 | 39.57 | 26.0 |
| 3.6 | 4.29 | 6.48 | 4.75 | 0.11 | -0.14 | -0.38 | 7.23 | 4.33 | 6.07 | 0.08 | 0.03 | 1.09 | 2.549 | 1.153 | 42.06 | 27.4 |
| 3.7 | 3.97 | 6.65 | 4.12 | -0.15 | -0.09 | -0.47 | 7.74 | 5.09 | 6.37 | 0.28 | -0.07 | 1.10 | 2.547 | 1.256 | 47.10 | 28.7 |
| 3.8 | 3.40 | 6.18 | 4.05 | -0.40 | -0.07 | -0.53 | 8.15 | 6.13 | 6.39 | -0.13 | -0.05 | 1.30 | 2.530 | 1.362 | 52.45 | 29.7 |
| 3.9 | 2.35 | 5.04 | 3.67 | -0.01 | -0.13 | -0.93 | 8.19 | 6.16 | 6.90 | -0.33 | -0.04 | 1.27 | 2.416 | 1.466 | 57.94 | 30.6 |
| 4.0 | 1.80 | 5.00 | 2.68 | 0.12 | -0.13 | -1.05 | 7.60 | 5.79 | 7.18 | -0.17 | -0.21 | 1.04 | 2.314 | 1.482 | 60.07 | 30.6 |
| 4.1 | 1.44 | 4.92 | 1.71 | 0.19 | 0.03 | -1.18 | 7.14 | 6.12 | 6.38 | -0.05 | -0.24 | 0.94 | 2.210 | 1.481 | 61.54 | 30.4 |
| 4.2 | 1.80 | 4.78 | 1.95 | 0.14 | 0.14 | -1.27 | 6.73 | 6.56 | 5.70 | 0.04 | -0.17 | 0.71 | 2.212 | 1.431 | 60.93 | 29.4 |
| 4.3 | 1.62 | 3.77 | 1.84 | 0.15 | 0.16 | -1.27 | 7.56 | 7.32 | 5.88 | 0.18 | -0.02 | 0.46 | 2.207 | 1.568 | 68.32 | 31.2 |
| 4.4 | 0.36 | 2.55 | 1.26 | -0.19 | 0.05 | -1.12 | 7.33 | 6.68 | 5.50 | 0.26 | 0.02 | 0.36 | 2.005 | 1.621 | 72.31 | 31.6 |
| 4.5 | 0.24 | 2.46 | 1.33 | -0.27 | 0.04 | -1.14 | 6.61 | 5.89 | 4.91 | -0.15 | 0.01 | 0.28 | 1.910 | 1.519 | 69.26 | 29.7 |
| 4.6 | -0.15 | 2.65 | 1.46 | 0.09 | 0.00 | -1.00 | 6.79 | 5.86 | 4.71 | -0.20 | 0.00 | 0.13 | 1.904 | 1.519 | 70.84 | 29.7 |
| 4.7 | -1.17 | 2.24 | 1.58 | 0.09 | 0.02 | -0.88 | 6.07 | 6.08 | 4.62 | 0.03 | 0.00 | 0.28 | 1.809 | 1.545 | 73.59 | 30.6 |
| 4.8 | -1.11 | 1.67 | 1.62 | 0.02 | -0.06 | -1.07 | 4.87 | 5.81 | 4.74 | 0.04 | -0.01 | 0.31 | 1.720 | 1.494 | 72.69 | 30.2 |
| 4.9 | -0.77 | 1.38 | 1.24 | -0.06 | 0.00 | -1.17 | 4.47 | 5.39 | 4.96 | 0.04 | -0.14 | 0.20 | 1.672 | 1.476 | 73.33 | 29.7 |
| 5.0 | -0.65 | 1.22 | 0.64 | -0.05 | 0.12 | -1.35 | 3.99 | 5.06 | 4.50 | -0.03 | -0.07 | -0.06 | 1.570 | 1.437 | 72.83 | 29.4 |
| 5.1 | -0.21 | 1.02 | 0.73 | -0.02 | 0.10 | -1.05 | 3.78 | 4.71 | 3.81 | -0.06 | 0.05 | -0.45 | 1.524 | 1.345 | 69.50 | 26.7 |
| 5.2 | -0.18 | 0.98 | 1.09 | 0.04 | 0.00 | -0.76 | 3.81 | 4.17 | 3.52 | -0.06 | 0.07 | -0.31 | 1.502 | 1.275 | 67.21 | 24.6 |
| 5.3 | -0.11 | 1.34 | 1.40 | 0.06 | -0.01 | -0.75 | 3.66 | 3.78 | 3.59 | -0.01 | 0.03 | -0.24 | 1.526 | 1.205 | 64.70 | 23.2 |
| 5.4 | -0.15 | 1.58 | 1.30 | 0.06 | -0.08 | -0.72 | 3.64 | 3.94 | 3.82 | 0.03 | 0.02 | -0.22 | 1.552 | 1.225 | 67.04 | 23.7 |
| 5.5 | -0.35 | 1.45 | 1.08 | -0.02 | -0.04 | -0.73 | 3.42 | 3.77 | 3.62 | 0.09 | -0.13 | -0.20 | 1.484 | 1.214 | 67.69 | 23.7 |
| 5.6 | -0.30 | 1.80 | 1.11 | -0.07 | 0.11 | -0.77 | 2.99 | 3.79 | 3.40 | 0.00 | -0.06 | -0.20 | 1.479 | 1.147 | 65.12 | 22.6 |
| 5.7 | 0.05 | 1.63 | 1.21 | 0.00 | 0.05 | -0.87 | 2.80 | 4.03 | 3.22 | -0.04 | 0.04 | -0.29 | 1.491 | 1.123 | 64.89 | 21.5 |
| 5.8 | 0.15 | 1.52 | 1.46 | 0.01 | -0.01 | -0.80 | 3.05 | 4.04 | 3.12 | 0.01 | 0.02 | -0.50 | 1.517 | 1.121 | 65.91 | 21.1 |
| 5.9 | -0.25 | 1.23 | 1.73 | -0.03 | 0.00 | -0.61 | 2.97 | 4.14 | 3.41 | 0.00 | -0.01 | -0.56 | 1.504 | 1.166 | 69.70 | 22.5 |
| 6.0 | -0.35 | 0.85 | 1.35 | 0.01 | -0.01 | -0.50 | 2.53 | 3.81 | 3.80 | -0.02 | 0.00 | -0.45 | 1.424 | 1.188 | 72.22 | 23.4 |
| 6.1 | -0.28 | 0.84 | 1.02 | -0.01 | 0.00 | -0.55 | 2.11 | 3.45 | 3.44 | 0.02 | -0.05 | -0.48 | 1.336 | 1.122 | 69.40 | 22.1 |
| 6.2 | -0.01 | 0.92 | 1.20 | -0.04 | 0.05 | -0.45 | 1.75 | 3.15 | 3.42 | 0.01 | -0.03 | -0.51 | 1.334 | 1.038 | 65.23 | 19.5 |
| 6.3 | 0.36 | 1.17 | 0.89 | -0.05 | 0.02 | -0.46 | 1.55 | 2.96 | 3.56 | -0.04 | 0.01 | -0.49 | 1.343 | 1.000 | 63.87 | 17.6 |
| 6.4 | 0.70 | 1.33 | 0.58 | -0.01 | 0.00 | -0.39 | 1.64 | 3.07 | 3.25 | -0.07 | -0.02 | -0.63 | 1.353 | 0.980 | 63.57 | 16.6 |
| 6.5 | 0.73 | 1.24 | 0.50 | 0.04 | 0.04 | -0.14 | 1.64 | 3.12 | 2.93 | -0.03 | -0.03 | -0.56 | 1.326 | 0.967 | 63.68 | 16.2 |
| 6.6 | 0.93 | 1.10 | 0.50 | 0.02 | 0.05 | -0.12 | 1.54 | 2.88 | 2.48 | -0.02 | 0.00 | -0.34 | 1.284 | 0.896 | 59.97 | 14.6 |
| 6.7 | 1.14 | 1.44 | 0.86 | 0.04 | 0.05 | -0.29 | 1.61 | 2.67 | 2.24 | -0.02 | 0.02 | -0.24 | 1.344 | 0.810 | 54.99 | 12.7 |
| 6.8 | 1.15 | 1.59 | 1.00 | 0.04 | 0.04 | -0.41 | 1.69 | 2.95 | 2.17 | 0.02 | 0.04 | -0.38 | 1.385 | 0.819 | 56.41 | 13.0 |
| 6.9 | 1.23 | 1.49 | 1.28 | 0.00 | 0.02 | -0.31 | 1.54 | 3.02 | 2.02 | 0.04 | 0.05 | -0.49 | 1.398 | 0.786 | 54.96 | 11.9 |
| 7.0 | 1.50 | 1.31 | 1.52 | -0.05 | -0.03 | -0.26 | 1.57 | 3.15 | 2.14 | 0.02 | 0.06 | -0.50 | 1.440 | 0.795 | 56.38 | 12.3 |
| 7.1 | 1.55 | 1.09 | 1.69 | -0.04 | -0.07 | -0.18 | 1.74 | 2.78 | 2.15 | -0.04 | 0.00 | -0.54 | 1.430 | 0.776 | 55.85 | 12.0 |
| 7.2 | 1.51 | 1.43 | 1.94 | 0.01 | -0.04 | -0.09 | 1.68 | 2.62 | 2.44 | -0.04 | -0.06 | -0.49 | 1.483 | 0.757 | 55.25 | 11.8 |
| 7.3 | 1.63 | 1.57 | 1.68 | 0.02 | 0.03 | -0.05 | 1.59 | 2.84 | 2.83 | -0.03 | -0.07 | -0.45 | 1.507 | 0.804 | 59.46 | 12.9 |
| 7.4 | 1.78 | 1.28 | 1.27 | 0.04 | 0.08 | 0.01 | 1.52 | 2.99 | 2.50 | -0.01 | -0.01 | -0.39 | 1.448 | 0.807 | 60.52 | 12.9 |
| 7.5 | 2.11 | 1.13 | 1.64 | 0.01 | 0.04 | -0.02 | 1.49 | 2.61 | 2.14 | 0.03 | 0.05 | -0.26 | 1.461 | 0.712 | 54.09 | 11.4 |
| 7.6 | 2.43 | 1.49 | 1.99 | -0.02 | 0.00 | -0.14 | 1.75 | 2.40 | 2.37 | 0.00 | 0.02 | -0.25 | 1.566 | 0.694 | 53.43 | 11.7 |
| 7.7 | 2.46 | 1.73 | 1.99 | 0.00 | 0.01 | -0.18 | 2.07 | 2.63 | 2.64 | -0.01 | 0.00 | -0.32 | 1.621 | 0.755 | 58.91 | 13.0 |
| 7.8 | 2.44 | 1.63 | 1.87 | -0.02 | 0.03 | -0.17 | 2.09 | 2.85 | 2.75 | 0.00 | 0.01 | -0.40 | 1.616 | 0.793 | 62.70 | 13.7 |
| 7.9 | 2.85 | 1.48 | 1.91 | 0.00 | 0.00 | -0.12 | 2.23 | 2.80 | 2.71 | -0.04 | 0.05 | -0.41 | 1.643 | 0.786 | 62.92 | 14.0 |
| 8.0 | 2.94 | 1.56 | 2.05 | 0.04 | -0.04 | -0.14 | 2.93 | 2.71 | 2.91 | -0.02 | 0.01 | -0.42 | 1.699 | 0.838 | 67.97 | 15.1 |
| 8.1 | 2.56 | 1.67 | 1.91 | 0.03 | -0.03 | -0.13 | 3.41 | 2.89 | 3.27 | 0.01 | -0.03 | -0.53 | 1.708 | 0.933 | 76.62 | 16.7 |
| 8.2 | 1.98 | 1.41 | 1.49 | 0.03 | 0.01 | -0.02 | 3.49 | 3.02 | 3.26 | 0.02 | -0.05 | -0.63 | 1.622 | 1.003 | 83.37 | 17.6 |
| 8.3 | 2.01 | 1.34 | 1.54 | 0.01 | 0.06 | 0.17 | 3.10 | 2.71 | 3.03 | 0.02 | -0.02 | -0.65 | 1.582 | 0.933 | 78.47 | 16.0 |
| 8.4 | 2.12 | 1.60 | 1.54 | 0.04 | 0.03 | 0.37 | 3.70 | 2.74 | 3.31 | 0.02 | 0.03 | -0.60 | 1.650 | 0.984 | 83.78 | 17.5 |
| 8.5 | 1.35 | 1.61 | 1.20 | 0.00 | 0.02 | 0.57 | 3.75 | 2.90 | 3.26 | 0.12 | 0.01 | -0.31 | 1.577 | 1.048 | 90.26 | 18.8 |
| 8.6 | 1.31 | 1.58 | 1.16 | -0.15 | 0.01 | 0.39 | 3.22 | 3.04 | 3.06 | 0.05 | 0.05 | -0.03 | 1.539 | 1.009 | 87.92 | 17.8 |
| 8.7 | 1.71 | 1.43 | 1.22 | -0.10 | -0.01 | 0.27 | 3.36 | 3.13 | 3.03 | -0.11 | 0.01 | -0.02 | 1.572 | 1.010 | 89.03 | 17.8 |
| 8.8 | 1.45 | 1.31 | 1.17 | 0.04 | 0.01 | 0.17 | 4.02 | 3.10 | 3.10 | -0.11 | 0.02 | 0.04 | 1.575 | 1.082 | 96.46 | 19.2 |
| 8.9 | 0.61 | 1.24 | 1.01 | 0.07 | 0.01 | 0.07 | 4.01 | 3.06 | 2.98 | -0.02 | 0.03 | 0.00 | 1.489 | 1.124 | 101.42 | 20.1 |
| 9.0 | 0.25 | 1.23 | 1.18 | 0.04 | -0.02 | 0.02 | 3.38 | 3.03 | 2.84 | 0.01 | 0.06 | -0.04 | 1.430 | 1.077 | 98.26 | 19.3 |
| 9.1 | 0.43 | 1.23 | 1.33 | 0.03 | -0.06 | 0.02 | 2.98 | 3.05 | 3.05 | 0.01 | 0.01 | -0.09 | 1.446 | 1.047 | 96.53 | 18.6 |
| 9.2 | 0.59 | 1.11 | 1.14 | 0.06 | -0.04 | 0.03 | 2.94 | 3.12 | 3.26 | 0.04 | 0.00 | -0.06 | 1.449 | 1.073 | 100.05 | 19.1 |
| 9.3 | 0.56 | 1.01 | 0.91 | -0.02 | -0.06 | -0.06 | 2.96 | 2.99 | 3.19 | 0.11 | -0.01 | -0.09 | 1.411 | 1.080 | 101.75 | 19.2 |
| 9.4 | 0.56 | 1.10 | 0.98 | -0.11 | -0.07 | -0.02 | 2.87 | 2.88 | 3.11 | 0.03 | -0.04 | -0.20 | 1.408 | 1.049 | 99.98 | 18.5 |
| 9.5 | 0.47 | 1.23 | 0.84 | -0.07 | -0.03 | 0.05 | 2.94 | 2.95 | 3.35 | -0.06 | -0.12 | -0.16 | 1.421 | 1.084 | 104.35 | 19.4 |
| 9.6 | 0.34 | 1.28 | 0.55 | -0.01 | 0.08 | 0.03 | 2.70 | 3.10 | 3.18 | -0.07 | -0.08 | -0.17 | 1.378 | 1.085 | 105.53 | 19.6 |
| 9.7 | 0.55 | 1.22 | 0.58 | 0.03 | 0.05 | 0.10 | 2.58 | 3.29 | 3.03 | -0.04 | -0.02 | -0.17 | 1.388 | 1.068 | 105.04 | 19.0 |
| 9.8 | 0.56 | 1.08 | 0.57 | 0.01 | 0.05 | 0.09 | 2.77 | 3.44 | 2.99 | -0.01 | -0.02 | -0.09 | 1.395 | 1.099 | 109.15 | 19.7 |
| 9.9 | 0.34 | 0.92 | 0.62 | 0.02 | 0.04 | 0.05 | 2.68 | 3.54 | 3.02 | -0.02 | 0.01 | -0.10 | 1.373 | 1.122 | 112.58 | 20.4 |
| 10.0 | 0.41 | 0.69 | 0.47 | 0.02 | 0.05 | 0.06 | 2.47 | 3.68 | 3.13 | -0.01 | 0.00 | -0.11 | 1.353 | 1.143 | 115.85 | 20.9 |
| 10.1 | 0.56 | 0.32 | 0.29 | 0.03 | 0.03 | 0.06 | 2.50 | 3.64 | 3.06 | 0.00 | 0.04 | -0.09 | 1.320 | 1.162 | 118.97 | 21.4 |
| 10.2 | 0.53 | 0.08 | 0.15 | 0.00 | 0.02 | 0.02 | 2.60 | 3.46 | 2.94 | 0.02 | 0.02 | -0.09 | 1.277 | 1.174 | 121.41 | 22.1 |
| 10.3 | 0.45 | -0.07 | 0.12 | 0.00 | 0.02 | 0.05 | 2.59 | 3.18 | 2.75 | 0.00 | 0.05 | -0.15 | 1.227 | 1.157 | 120.74 | 22.0 |
| 10.4 | 0.45 | -0.01 | 0.17 | 0.00 | -0.02 | 0.13 | 2.54 | 2.98 | 2.67 | 0.00 | 0.05 | -0.08 | 1.213 | 1.126 | 118.68 | 21.3 |
| 10.5 | 0.48 | 0.08 | 0.20 | 0.01 | -0.04 | 0.04 | 2.58 | 2.89 | 2.57 | -0.02 | 0.02 | 0.02 | 1.213 | 1.104 | 117.53 | 20.7 |
| 10.6 | 0.39 | 0.12 | 0.30 | 0.04 | -0.03 | -0.07 | 2.64 | 3.02 | 2.61 | 0.01 | -0.02 | -0.06 | 1.232 | 1.117 | 120.04 | 20.9 |
| 10.7 | 0.32 | -0.12 | 0.25 | 0.00 | 0.00 | 0.00 | 2.57 | 3.06 | 2.63 | 0.03 | -0.03 | -0.14 | 1.205 | 1.142 | 123.85 | 21.8 |
| 10.8 | 0.36 | -0.25 | 0.30 | 0.00 | 0.01 | 0.02 | 2.53 | 2.89 | 2.65 | 0.02 | -0.01 | -0.06 | 1.190 | 1.130 | 123.68 | 21.7 |
| 10.9 | 0.39 | -0.31 | 0.24 | -0.02 | 0.01 | -0.10 | 2.67 | 2.80 | 2.84 | 0.01 | 0.00 | -0.08 | 1.200 | 1.154 | 127.54 | 22.4 |
| 11.0 | 0.19 | -0.41 | -0.07 | -0.01 | 0.01 | -0.08 | 2.80 | 2.62 | 2.87 | 0.00 | -0.01 | -0.22 | 1.155 | 1.197 | 133.44 | 24.2 |
| 11.5 | -0.26 | -0.42 | -0.23 | 0.01 | 0.01 | 0.11 | 2.55 | 2.36 | 2.60 | 0.03 | 0.01 | -0.17 | 1.053 | 1.188 | 138.48 | 25.1 |
| 12.0 | -0.54 | -0.67 | -0.73 | 0.02 | 0.03 | 0.16 | 1.77 | 1.78 | 1.91 | 0.00 | -0.01 | -0.07 | 0.802 | 1.135 | 138.05 | 29.2 |
| 12.5 | -0.55 | -0.56 | -0.68 | -0.02 | 0.02 | 0.16 | 1.63 | 1.40 | 1.50 | 0.03 | -0.04 | -0.03 | 0.716 | 1.055 | 133.60 | 29.4 |
| 13.0 | -0.37 | -0.30 | -0.49 | 0.00 | -0.01 | 0.14 | 0.98 | 1.13 | 1.01 | -0.01 | 0.01 | -0.06 | 0.602 | 0.865 | 113.96 | 27.3 |
| 13.5 | -0.23 | -0.24 | -0.16 | 0.00 | 0.00 | 0.14 | 0.89 | 0.99 | 0.86 | 0.00 | 0.00 | 0.02 | 0.603 | 0.757 | 103.63 | 23.4 |
| 14.0 | 0.01 | -0.03 | -0.01 | 0.00 | -0.01 | 0.05 | 0.73 | 0.87 | 0.87 | -0.02 | 0.01 | 0.00 | 0.637 | 0.646 | 91.61 | 17.7 |
| 14.5 | 0.13 | 0.05 | 0.10 | -0.01 | 0.00 | 0.10 | 0.73 | 0.77 | 0.71 | 0.00 | 0.00 | 0.04 | 0.647 | 0.569 | 83.56 | 15.0 |
| 15.0 | 0.28 | 0.16 | 0.17 | 0.00 | 0.00 | 0.05 | 0.77 | 0.73 | 0.73 | 0.00 | -0.02 | 0.00 | 0.697 | 0.534 | 81.23 | 12.0 |
| 15.5 | 0.32 | 0.23 | 0.26 | -0.01 | 0.00 | 0.05 | 0.72 | 0.73 | 0.66 | 0.01 | -0.01 | 0.06 | 0.716 | 0.493 | 77.43 | 10.3 |
| 16.0 | 0.24 | 0.24 | 0.25 | 0.01 | 0.00 | 0.04 | 0.65 | 0.63 | 0.67 | 0.01 | 0.00 | 0.02 | 0.685 | 0.476 | 77.22 | 10.7 |
| 16.5 | 0.28 | 0.30 | 0.31 | 0.00 | 0.00 | 0.02 | 0.58 | 0.56 | 0.58 | 0.00 | 0.00 | 0.03 | 0.685 | 0.418 | 69.89 | 9.1 |
| 17.0 | 0.34 | 0.36 | 0.37 | 0.00 | 0.00 | 0.01 | 0.46 | 0.49 | 0.51 | 0.00 | 0.00 | 0.02 | 0.694 | 0.352 | 60.63 | 7.3 |
| 17.5 | 0.42 | 0.43 | 0.41 | 0.01 | 0.00 | 0.01 | 0.44 | 0.49 | 0.48 | 0.00 | 0.00 | 0.02 | 0.725 | 0.324 | 57.48 | 5.9 |
| 18.0 | 0.51 | 0.48 | 0.46 | 0.00 | 0.00 | 0.02 | 0.44 | 0.46 | 0.45 | 0.00 | 0.00 | 0.01 | 0.756 | 0.298 | 54.45 | 4.7 |
| 18.5 | 0.58 | 0.53 | 0.51 | 0.00 | 0.00 | 0.01 | 0.44 | 0.44 | 0.44 | 0.00 | 0.00 | 0.00 | 0.786 | 0.281 | 52.69 | 3.8 |
| 19.0 | 0.60 | 0.57 | 0.56 | 0.01 | -0.01 | 0.01 | 0.44 | 0.45 | 0.41 | 0.00 | 0.00 | 0.02 | 0.805 | 0.268 | 51.57 | 3.3 |
| 19.5 | 0.63 | 0.60 | 0.60 | 0.00 | 0.00 | 0.01 | 0.43 | 0.43 | 0.41 | 0.00 | 0.00 | 0.00 | 0.821 | 0.258 | 51.02 | 2.9 |
| 20.0 | 0.65 | 0.62 | 0.64 | 0.01 | 0.00 | 0.02 | 0.42 | 0.43 | 0.42 | 0.00 | 0.00 | 0.00 | 0.838 | 0.252 | 50.99 | 2.6 |
| 20.5 | 0.68 | 0.63 | 0.66 | 0.01 | 0.00 | 0.02 | 0.43 | 0.42 | 0.41 | 0.00 | 0.00 | 0.00 | 0.849 | 0.247 | 51.38 | 2.4 |
| 21.0 | 0.68 | 0.66 | 0.66 | 0.00 | 0.00 | 0.02 | 0.43 | 0.40 | 0.41 | 0.01 | 0.00 | 0.00 | 0.852 | 0.243 | 51.73 | 2.3 |
| 21.5 | 0.73 | 0.69 | 0.69 | 0.00 | 0.00 | 0.02 | 0.41 | 0.42 | 0.41 | 0.00 | 0.00 | 0.02 | 0.872 | 0.237 | 51.66 | 2.1 |
| 22.0 | 0.73 | 0.70 | 0.70 | 0.00 | 0.00 | 0.02 | 0.42 | 0.43 | 0.41 | 0.00 | -0.01 | 0.02 | 0.877 | 0.239 | 53.32 | 2.0 |
| 22.5 | 0.76 | 0.69 | 0.72 | -0.01 | 0.00 | 0.00 | 0.45 | 0.44 | 0.42 | 0.00 | 0.00 | 0.03 | 0.885 | 0.245 | 55.85 | 2.0 |

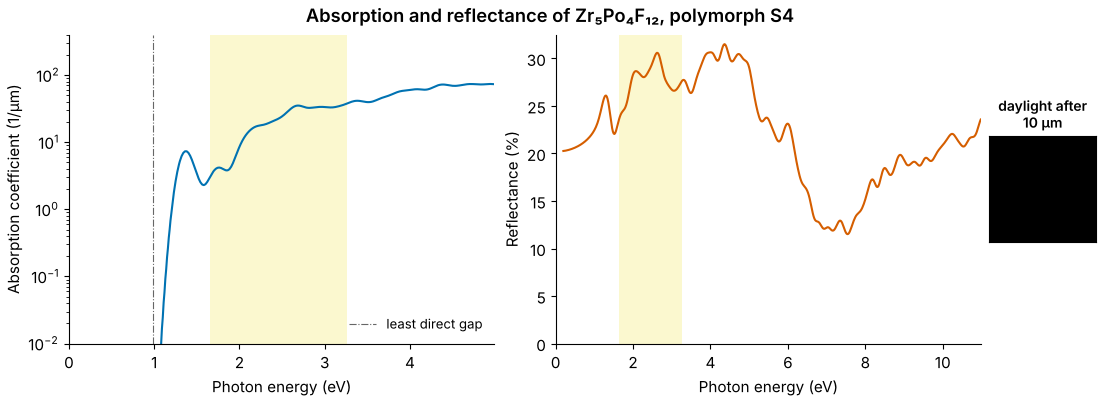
The absorption coefficient of the mean permittivity (left), and the reflectance face on as a mean over polarisations, smoothed by 0.05 eV (middle), moved up by 0.30 eV to HSE06's gap. Yellow marks the visible range. The square is the colour of daylight after 10 µm of the crystal, with no loss to reflection.

Daylight that has passed 10 µm of the crystal has the CIELAB coordinates L* 0, a* 0, b* 0, which is black. With no shift it has L* 0, a* 0, b* 0, which is black. Daylight and the eye are the CIE's standards, D65 and the observer of 1931.

These are the most prominent peaks of the mean ε₂ between bands below 11 eV, after smoothing by 0.1 eV. The shares are those of the transitions within 0.25 eV of each, by the shells on which they start and end.

| Energy (eV) | ε₂ | Largest shares |
| --- | --- | --- |
| 1.38 | 2.06 | Po p → Zr d 50%, Zr d → Zr d 17% and Po p → Po p 9% |
| 2.66 | 6.76 | Po p → Zr d 56% and Zr d → Zr d 17% |
| 3.90 | 6.91 | Po p → Zr d 54% and Zr d → Zr d 15% |
| 8.82 | 3.30 | F p → Zr d 27% and Po p → Zr d 12% |

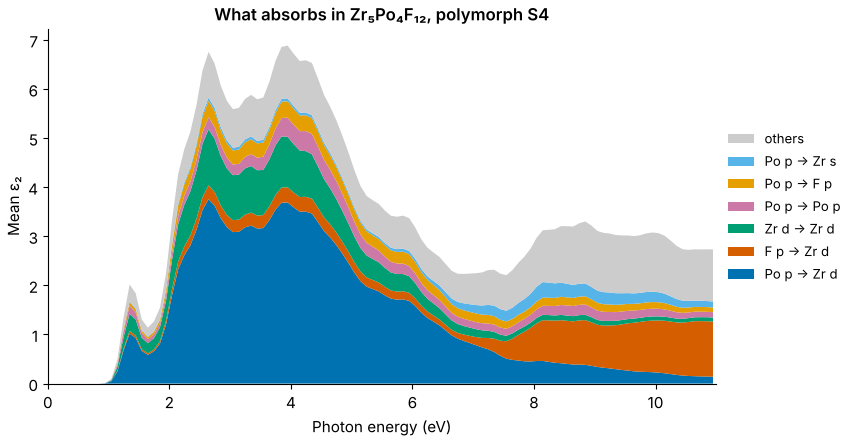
The mean ε₂, moved up by 0.30 eV to HSE06's gap, smoothed by 0.1 eV and split by the shells on which its transitions start and end. The shares are those at the coarser mesh's points, by the states' weights in the atoms' spheres.

#### Energy loss and films

A fast electron loses energy in proportion to −Im(1/ε), which peaks at a plasmon, where ε₁ passes through zero. A peak at which ε₁ stays far from zero comes from transitions between bands, and the main plasmon can lie above the range shown. Local fields, which are left out, move such peaks, and transitions above 30 eV count here only by their static part.

A free-standing film of thickness d passes the share |(1 − r²) e^(iδ) / (1 − r² e^(2iδ))|² of the light, with r = (√ε − 1)/(√ε + 1) and δ = 2π √ε d/λ. The table gives it in %, for the mean permittivity.

| Wavelength (nm) | 50 nm | 200 nm | 1000 nm |
| --- | --- | --- | --- |
| 193 | 4.4 | 0.0 | 0.0 |
| 248 | 2.5 | 0.0 | 0.0 |
| 355 | 9.4 | 0.0 | 0.0 |
| 405 | 12.3 | 0.1 | 0.0 |
| 486 | 12.9 | 0.2 | 0.0 |
| 589 | 20.1 | 3.0 | 0.0 |
| 656 | 30.1 | 29.2 | 0.9 |
| 1064 | 47.9 | 73.1 | 31.8 |
| 1550 | 72.0 | 52.8 | 41.8 |
| 2500 | 87.5 | 44.4 | 81.2 |

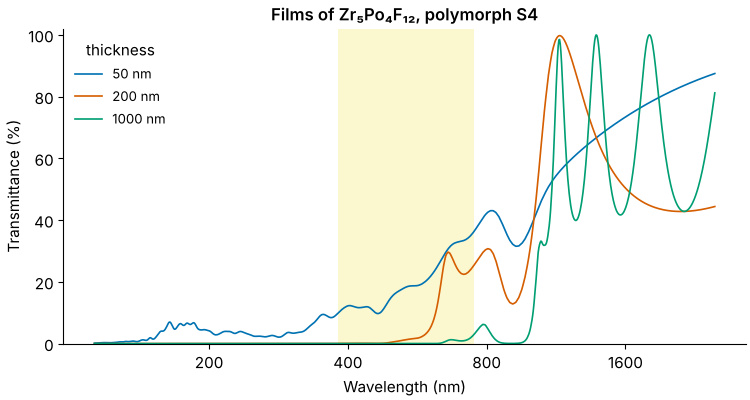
The transmittance of free-standing films of fine grains, with their interference fringes, moved up by 0.30 eV to HSE06's gap. Yellow marks the visible range.

#### Refractive index

Under the gap the principal indices are the roots of the tensor's eigenvalues, and the birefringence is the greatest less the least. The lattice's part, which lowers the index in the infrared, is left out.

| Wavelength (nm) | Least | Middle | Greatest | Mean | Birefringence |
| --- | --- | --- | --- | --- | --- |
| 1550 | 2.474 | 2.728 | 2.977 | 2.726 | 0.503 |
| 2500 | 2.437 | 2.681 | 2.879 | 2.666 | 0.442 |
| 5000 | 2.422 | 2.662 | 2.843 | 2.642 | 0.421 |

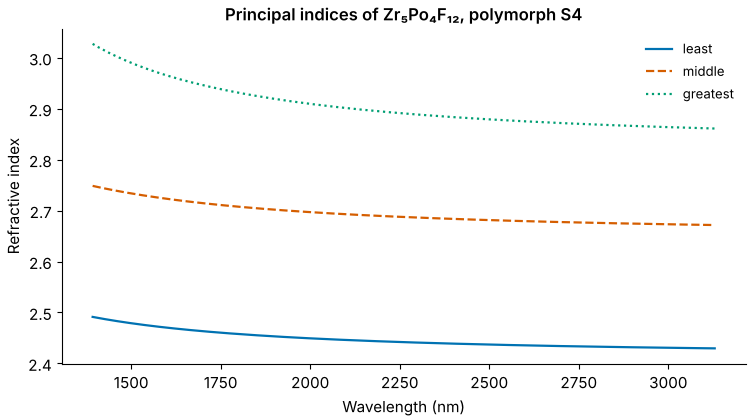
The three principal refractive indices where the crystal doesn't absorb by direct transitions, moved up by 0.30 eV to HSE06's gap. The lattice's part is left out.

Up to 0.74 eV the mean permittivity fits Sellmeier's form n² = 4.8695 + 2.1017 λ²/(λ² − 0.46336), with λ in µm, and misses by 1.6e-04 as a root mean square. From it come the group index, n − λ dn/dλ, and the dispersion of the group velocity, λ³/(2πc²) d²n/dλ². The lattice's part, which turns the dispersion negative in the infrared, is left out.

| Wavelength (nm) | Index | Group index | Dispersion (fs²/mm) |
| --- | --- | --- | --- |
| 2500 | 2.672 | 2.740 | 992 |

#### Excitons

The gap is indirect, so this is the exciton between the two band edges, and not the one that light makes directly. The band structure's run gave the edges' curvatures along x, y and z, as inverse masses in units of the free electron's: 7.181, 0.031, 0.089 for holes and 3.906, -0.005, 0.289 for electrons. Their means are 2.434 and 1.397, so the reduced mass is μ = 1/(2.434 + 1.397) = 0.261. With the electronic permittivity ε = 6.97, the hydrogen model binds an exciton by 13.606 eV × μ/ε² = 73 meV, at a radius of 0.529 Å × ε/μ = 14.1 Å. The model leaves out the masses' anisotropy, and the lattice's own screening, which would lower the binding. kT at 300 K is 25.9 meV.

#### As a solar absorber

A film of thickness d with a mirror behind it absorbs the share 1 − exp(−2αd) of each energy in the standard spectrum AM1.5G (ASTM G173, 1000 W/m²), which gives its short-circuit current J. Its dark current is taken as the emission of a perfect absorber with its gap of 0.9831 eV, without spin–orbit coupling, at 300 K: J₀ = 2πq (kT)³ (x² + 2x + 2) exp(−x)/(h³c²) = 1.27e-11 mA/cm², with q the electron's charge and x the gap over kT. So a weak edge lowers the current, and isn't allowed to raise the open-circuit voltage, V = kT ln(J/J₀ + 1)/q. The efficiency is the greatest power on the diode's curve, J × V × the fill factor, over the sunlight's. All the sunlight above the gap would give 49.2 mA/cm² and 31.4%, which is Shockley and Queisser's limit. Defects, reflection and transport are left out.

| Thickness (nm) | J (mA/cm²) | Share of the light above the gap (%) | V (V) | Fill factor | Efficiency (%) |
| --- | --- | --- | --- | --- | --- |
| 50 | 21.17 | 43 | 0.727 | 0.850 | 13.1 |
| 100 | 28.12 | 57 | 0.735 | 0.851 | 17.6 |
| 200 | 34.48 | 70 | 0.740 | 0.852 | 21.7 |
| 500 | 39.85 | 81 | 0.744 | 0.853 | 25.3 |
| 1000 | 41.53 | 84 | 0.745 | 0.853 | 26.4 |
| 2000 | 42.51 | 86 | 0.745 | 0.853 | 27.0 |
| 5000 | 43.50 | 88 | 0.746 | 0.853 | 27.7 |

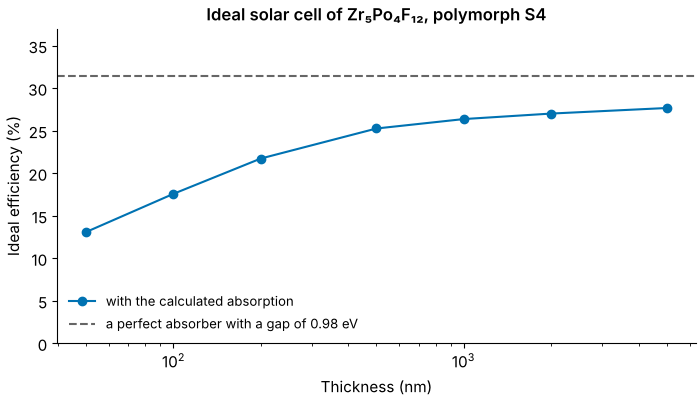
An ideal solar cell's efficiency against the film's thickness, with two passes of the light and a perfect absorber's dark current.

#### Error bars

Each value was found again from the coarser mesh's spectrum, and with the gap raised by its own error bar. Its error bar is the root of the sum of the two changes' squares. That covers the sampling of the Brillouin zone alone. The last column has each value with r²SCAN+rVV10's own gap, and so shows how much it hangs on the functional. Neither covers excitons, local fields or the lattice's motion.

|  | Finer mesh | Coarser mesh | Gap raised by its error bar | ± | With no shift |
| --- | --- | --- | --- | --- | --- |
| Mean electronic permittivity after the shift | 6.971 | 6.756 | 6.924 | 0.220 | 7.526 |
| Least principal permittivity | 5.842 | 5.776 | 5.810 | 0.073 | 6.213 |
| Greatest principal permittivity | 8.020 | 7.467 | 7.957 | 0.557 | 8.788 |
| Mean index at 1550 nm | 2.7264 | 2.6681 | 2.7135 | 0.0597 | – |
| Birefringence at 1550 nm without local fields | 0.5026 | 0.3693 | 0.4923 | 0.1337 | – |
| Energy at which absorption first reaches 1 per µm (eV) | 1.206 | 1.390 | 1.233 | 0.186 | 0.923 |
| Absorption 0.5 eV above the least direct gap (1/µm) | 3.67 | 4.58 | 3.74 | 0.91 | 2.88 |
| Absorption 1 eV above the least direct gap (1/µm) | 8.01 | 5.33 | 8.13 | 2.68 | 6.75 |
| Ideal solar efficiency of a 500 nm film (%) | 25.26 | 21.12 | 25.46 | 4.14 | 18.93 |
| Ideal solar efficiency of a 2 µm film (%) | 27.02 | 22.30 | 27.26 | 4.72 | 19.76 |
| Solar limit of a perfect absorber with the same gap (%) | 31.43 | 31.43 | 31.61 | 0.18 | 23.14 |
| Reflectance at 589 nm (%) | 28.67 | 28.45 | 28.73 | 0.23 | 28.89 |

The error bar of HSE06's gaps is the 0.0281 eV between its two meshes, and covers the mesh alone.

#### Limits

The shift rests on HSE06. Another hybrid can give another gap, which the error bars don't cover.

Local fields differ between the axes, so they can change the birefringence by far more than its error bar here. A self-consistent response to a field includes them, and this spectrum doesn't.

Gaussians at a few k-points give the absorption just above the edge as separate bumps, and what they spill under the least direct gap is cut from ε₂ but kept in ε₁. So the onset and any thin film's efficiency are rough.

```

mean index at 1550 nm: 2.747, not 2.726 (0.8% more)
local fields are still left out, and the other values, tables and pictures keep the first bands
wall time: 1588 s on 16 CPU cores (AMD EPYC)
```

Further known sources of error: the limited number of empty bands.

## Carrier masses of Zr5Po4F12 (S4)

The bands are VASP's, in r²SCAN, with a Hubbard U where the polymorph has one.

The values are those of state S4, which stands for the polymorph.

### The bands

The cell, in Å, is the one relaxed in r²SCAN+rVV10, with 42 atoms. Tensors below are in its Cartesian frame, directions in square brackets are the nearest short multiples of its vectors, within 8°, and k-points are fractions of its reciprocal vectors.

```
    7.8178     0.0524     0.0345
    3.8924     7.6010     0.2583
    1.9644     0.4183    14.2288
```

The density was found in r²SCAN without spin–orbit coupling, in VASP, with plane waves to 500 eV on a 4×4×2 mesh. rVV10, which serves the forces, is left out.

VASP printed these iterations, with the energy, its change and the residuals:

```
       N       E                     dE             d eps       ncg     rms          rms(c)
DAV:   1    -0.922098616932E+03   -0.92210E+03   -0.17616E+01 14688   0.166E+01    0.432E+00
DAV:   2    -0.921469558668E+03    0.62906E+00   -0.18772E+00 17192   0.112E+01    0.181E+00
DAV:   3    -0.921461322272E+03    0.82364E-02   -0.54255E-01 17832   0.284E+00    0.967E-01
DAV:   4    -0.921459232031E+03    0.20902E-02   -0.66824E-02 17488   0.137E+00    0.436E-01
DAV:   5    -0.921459588207E+03   -0.35618E-03   -0.14288E-02 17552   0.597E-01    0.132E-01
DAV:   6    -0.921459909308E+03   -0.32110E-03   -0.34989E-03 16352   0.309E-01    0.921E-02
DAV:   7    -0.921459939104E+03   -0.29796E-04   -0.95885E-04 11992   0.181E-01    0.218E-02
DAV:   8    -0.921459928342E+03    0.10762E-04   -0.13399E-04  7680   0.885E-02    0.898E-03
DAV:   9    -0.921459908069E+03    0.20273E-04   -0.57034E-05  7360   0.672E-02    0.434E-03
DAV:  10    -0.921459904007E+03    0.40622E-05   -0.39376E-05  7360   0.533E-02
   1 F= -.92145990E+03 E0= -.92145990E+03  d E =-.555100E-33
```

Transport needs the bands' slopes within a few kT of each edge, which a uniform mesh smooths over where a valley is narrow. So the levels were found on a 6×6×4 mesh, and its spacing was then halved at some of the places where a band bends sharply near an edge, the sharpest first. That gave 156 distinct k-points, 76 of them on the uniform mesh. 10 valence and 11 conduction bands come within 1.2 eV of the edges, and BoltzTraP2 fitted each by a Fourier series that reaches 210 Å in real space. The density, the levels and the fit took 20209 s on 16 CPUs (Intel Xeon @ 2.80GHz).

These are the levels in eV that VASP returned at those k-points, beginning with the nearest to either edge. V1 is the highest valence level and C1 the lowest conduction level.

| k | V3 | V2 | V1 | C1 | C2 | C3 |
| --- | --- | --- | --- | --- | --- | --- |
| (0, 0.5, 0.5) | 3.1812 | 3.3015 | 3.4890 | 4.1847 | 4.4073 | 4.8182 |
| (0, 0.5, 0) | 3.1818 | 3.2985 | 3.4939 | 4.2034 | 4.4056 | 4.8022 |
| (0, 0.5, 0.125) | 3.1817 | 3.2989 | 3.4932 | 4.2006 | 4.4058 | 4.8037 |
| (0, 0.417, 0) | 3.1464 | 3.2923 | 3.4926 | 4.2070 | 4.4076 | 4.7956 |
| (0, 0.417, −0.125) | 3.1462 | 3.2919 | 3.4922 | 4.2016 | 4.4077 | 4.7997 |
| (0, 0.5, 0.25) | 3.1815 | 3.3000 | 3.4914 | 4.1940 | 4.4065 | 4.8080 |
| (0, 0.417, 0.125) | 3.1464 | 3.2937 | 3.4914 | 4.2065 | 4.4080 | 4.7941 |
| (0, 0.417, 0.5) | 3.1458 | 3.2956 | 3.4871 | 4.1873 | 4.4094 | 4.8080 |
| (0, 0.5, 0.375) | 3.1813 | 3.3010 | 3.4897 | 4.1874 | 4.4071 | 4.8143 |
| (0, 0.417, −0.375) | 3.1458 | 3.2942 | 3.4883 | 4.1877 | 4.4090 | 4.8095 |
| (0, 0.417, −0.25) | 3.1459 | 3.2927 | 3.4904 | 4.1936 | 4.4083 | 4.8053 |
| (0, 0.375, −0.438) | 3.1035 | 3.2879 | 3.4854 | 4.1890 | 4.4117 | 4.8002 |
| (0, 0.417, 0.25) | 3.1462 | 3.2952 | 3.4893 | 4.2006 | 4.4086 | 4.7962 |
| (0, 0.333, 0) | 3.0498 | 3.2753 | 3.4892 | 4.2159 | 4.4133 | 4.7788 |
| (0, 0.333, −0.125) | 3.0495 | 3.2742 | 3.4888 | 4.2082 | 4.4134 | 4.7830 |
| (0, 0.375, 0.5) | 3.1036 | 3.2887 | 3.4849 | 4.1901 | 4.4118 | 4.7983 |
| (0, 0.417, 0.375) | 3.1460 | 3.2960 | 3.4875 | 4.1926 | 4.4093 | 4.8019 |
| (0, 0.333, 0.125) | 3.0500 | 3.2776 | 3.4874 | 4.2169 | 4.4138 | 4.7764 |
| (0, 0.333, −0.438) | 3.0493 | 3.2786 | 3.4827 | 4.1918 | 4.4150 | 4.7888 |
| (0, 0.333, −0.25) | 3.0493 | 3.2751 | 3.4866 | 4.1984 | 4.4140 | 4.7874 |
| (0, 0.333, −0.375) | 3.0492 | 3.2774 | 3.4838 | 4.1922 | 4.4147 | 4.7895 |
| (0, 0.333, 0.5) | 3.0494 | 3.2797 | 3.4820 | 4.1933 | 4.4152 | 4.7870 |
| (0, 0.333, 0.25) | 3.0499 | 3.2799 | 3.4846 | 4.2107 | 4.4145 | 4.7772 |
| (0, 0.25, 0) | 2.9722 | 3.2503 | 3.4846 | 4.2262 | 4.4214 | 4.7560 |
| (0, 0.25, −0.125) | 2.9728 | 3.2490 | 3.4840 | 4.2168 | 4.4216 | 4.7593 |
| (0, 0.25, 0.125) | 2.9715 | 3.2533 | 3.4824 | 4.2275 | 4.4220 | 4.7540 |
| (0, 0.333, 0.375) | 3.0496 | 3.2808 | 3.4823 | 4.2009 | 4.4151 | 4.7814 |
| (0, 0.292, 0.5) | 2.9940 | 3.2689 | 3.4787 | 4.1964 | 4.4192 | 4.7747 |
| (0, 0.333, 0.438) | 3.0495 | 3.2805 | 3.4819 | 4.1965 | 4.4152 | 4.7842 |
| (0, 0.25, −0.25) | 2.9730 | 3.2503 | 3.4810 | 4.2050 | 4.4222 | 4.7626 |
| (0, 0.25, −0.375) | 2.9726 | 3.2535 | 3.4774 | 4.1977 | 4.4231 | 4.7639 |
| (0, 0.167, 0) | 3.0922 | 3.2212 | 3.4800 | 4.2346 | 4.4301 | 4.7328 |
| (0, 0.25, 0.5) | 2.9719 | 3.2567 | 3.4752 | 4.1990 | 4.4236 | 4.7620 |
| (0, 0.25, 0.25) | 2.9711 | 3.2565 | 3.4788 | 4.2201 | 4.4228 | 4.7544 |
| (0, 0.292, 0.438) | 2.9941 | 3.2698 | 3.4786 | 4.2000 | 4.4192 | 4.7724 |
| (0, 0, 0.5) | 3.1958 | 3.3872 | 3.4620 | 4.2017 | 4.4427 | 4.7100 |
| (0, 0.167, 0.5) | 3.0965 | 3.2301 | 3.4685 | 4.2020 | 4.4327 | 4.7373 |
| (0, 0.25, 0.375) | 2.9713 | 3.2579 | 3.4757 | 4.2083 | 4.4235 | 4.7577 |
| (0, 0, 0) | 3.1830 | 3.3852 | 3.4756 | 4.2408 | 4.4394 | 4.7065 |
| (0, 0.167, −0.25) | 3.0978 | 3.2225 | 3.4753 | 4.2111 | 4.4312 | 4.7374 |
| (0, 0.167, 0.25) | 3.0909 | 3.2287 | 3.4734 | 4.2252 | 4.4316 | 4.7319 |
| (0.042, 0.375, −0.438) | 3.0772 | 3.2678 | 3.4520 | 4.2076 | 4.4163 | 4.7943 |
| (0.042, −0.333, 0.5) | 3.0760 | 3.2707 | 3.4511 | 4.2082 | 4.4171 | 4.7950 |
| (0.042, 0.375, 0.5) | 3.0772 | 3.2688 | 3.4515 | 4.2093 | 4.4171 | 4.7922 |
| (0, 0, 0.25) | 3.1894 | 3.3862 | 3.4689 | 4.2209 | 4.4411 | 4.7078 |
| (0.042, −0.333, −0.438) | 3.0761 | 3.2714 | 3.4511 | 4.2106 | 4.4165 | 4.7926 |
| (0.042, 0.333, −0.438) | 3.0189 | 3.2578 | 3.4490 | 4.2111 | 4.4199 | 4.7824 |
| (0.042, −0.292, 0.5) | 3.0173 | 3.2611 | 3.4479 | 4.2119 | 4.4208 | 4.7835 |
| (0.042, 0.333, 0.5) | 3.0190 | 3.2590 | 3.4484 | 4.2131 | 4.4208 | 4.7804 |
| (0.042, −0.292, −0.438) | 3.0174 | 3.2620 | 3.4479 | 4.2147 | 4.4200 | 4.7812 |
| (0.083, −0.417, 0.375) | 3.1685 | 3.2423 | 3.3719 | 4.2442 | 4.4246 | 4.8154 |
| (0.083, 0.5, −0.25) | 3.1710 | 3.2385 | 3.3743 | 4.2461 | 4.4194 | 4.8106 |
| (0.083, 0.5, 0.375) | 3.1693 | 3.2418 | 3.3724 | 4.2467 | 4.4248 | 4.8100 |
| (0.083, 0.417, −0.375) | 3.1019 | 3.2271 | 3.3688 | 4.2480 | 4.4242 | 4.8019 |
| (0.083, −0.333, 0.5) | 3.0998 | 3.2333 | 3.3668 | 4.2483 | 4.4268 | 4.8034 |
| (0.083, −0.417, −0.25) | 3.1702 | 3.2411 | 3.3741 | 4.2485 | 4.4193 | 4.8062 |
| (0.083, −0.417, 0.25) | 3.1685 | 3.2399 | 3.3737 | 4.2490 | 4.4247 | 4.8098 |
| (0.083, −0.333, 0.375) | 3.0992 | 3.2307 | 3.3679 | 4.2490 | 4.4285 | 4.8038 |
| (0.083, 0.417, 0.5) | 3.1015 | 3.2296 | 3.3678 | 4.2500 | 4.4267 | 4.7989 |
| (0.083, 0.417, −0.25) | 3.1028 | 3.2240 | 3.3714 | 4.2509 | 4.4228 | 4.7996 |
| (0.083, 0.5, −0.125) | 3.1716 | 3.2364 | 3.3762 | 4.2514 | 4.4198 | 4.8052 |
| (0.083, −0.333, −0.375) | 3.1000 | 3.2339 | 3.3680 | 4.2520 | 4.4242 | 4.7976 |
| (0.083, 0.5, 0.25) | 3.1699 | 3.2398 | 3.3742 | 4.2521 | 4.4251 | 4.8046 |
| (0.083, −0.417, −0.125) | 3.1702 | 3.2387 | 3.3760 | 4.2532 | 4.4195 | 4.8021 |
| (0.083, −0.417, 0.125) | 3.1690 | 3.2378 | 3.3757 | 4.2536 | 4.4233 | 4.8046 |
| (0.083, −0.333, 0.25) | 3.0985 | 3.2277 | 3.3707 | 4.2536 | 4.4284 | 4.7995 |
| (0.083, 0.5, 0) | 3.1715 | 3.2359 | 3.3769 | 4.2553 | 4.4217 | 4.8022 |
| (0.083, −0.417, 0) | 3.1697 | 3.2373 | 3.3767 | 4.2553 | 4.4211 | 4.8016 |
| (0.083, 0.5, 0.125) | 3.1708 | 3.2373 | 3.3761 | 4.2556 | 4.4239 | 4.8019 |
| (0.083, 0.417, 0.375) | 3.1019 | 3.2300 | 3.3690 | 4.2558 | 4.4290 | 4.7932 |
| (0.083, 0.333, −0.375) | 2.9824 | 3.2079 | 3.3639 | 4.2571 | 4.4306 | 4.7793 |
| (0.083, 0.417, −0.125) | 3.1037 | 3.2221 | 3.3740 | 4.2571 | 4.4235 | 4.7952 |
| (0.083, −0.333, −0.25) | 3.0998 | 3.2320 | 3.3709 | 4.2578 | 4.4224 | 4.7914 |
| (0.083, −0.25, 0.375) | 2.9797 | 3.2119 | 3.3631 | 4.2580 | 4.4355 | 4.7819 |
| (0.083, −0.25, 0.5) | 2.9800 | 3.2156 | 3.3613 | 4.2580 | 4.4335 | 4.7816 |
| (0.083, −0.333, 0.125) | 3.0983 | 3.2259 | 3.3734 | 4.2594 | 4.4266 | 4.7941 |
| (0.083, 0.333, −0.25) | 2.9831 | 3.2039 | 3.3675 | 4.2600 | 4.4290 | 4.7786 |
| (0.083, 0.333, 0.5) | 2.9826 | 3.2115 | 3.3625 | 4.2601 | 4.4337 | 4.7762 |
| (0.083, 0.417, 0.25) | 3.1028 | 3.2280 | 3.3717 | 4.2620 | 4.4297 | 4.7893 |
| (0.083, −0.333, −0.125) | 3.0992 | 3.2290 | 3.3737 | 4.2623 | 4.4225 | 4.7885 |
| (0.083, 0.417, 0) | 3.1041 | 3.2224 | 3.3752 | 4.2629 | 4.4258 | 4.7909 |
| (0.083, −0.333, 0) | 3.0986 | 3.2265 | 3.3747 | 4.2629 | 4.4242 | 4.7898 |
| (0.083, −0.25, 0.25) | 2.9790 | 3.2082 | 3.3670 | 4.2629 | 4.4353 | 4.7784 |
| (0.083, −0.25, −0.375) | 2.9797 | 3.2171 | 3.3628 | 4.2630 | 4.4304 | 4.7770 |
| (0.083, 0.417, 0.125) | 3.1037 | 3.2249 | 3.3743 | 4.2649 | 4.4284 | 4.7890 |
| (0.083, 0.333, −0.125) | 2.9842 | 3.2019 | 3.3711 | 4.2672 | 4.4299 | 4.7755 |
| (0.083, 0.333, 0.375) | 2.9835 | 3.2125 | 3.3642 | 4.2675 | 4.4365 | 4.7715 |
| (0.083, −0.25, 0.125) | 2.9782 | 3.2066 | 3.3707 | 4.2699 | 4.4331 | 4.7739 |
| (0.083, −0.25, −0.25) | 2.9789 | 3.2153 | 3.3667 | 4.2701 | 4.4281 | 4.7716 |
| (0.083, 0.333, 0) | 2.9851 | 3.2030 | 3.3729 | 4.2745 | 4.4327 | 4.7719 |
| (0.083, 0.333, 0.25) | 2.9846 | 3.2103 | 3.3680 | 4.2747 | 4.4373 | 4.7688 |
| (0.083, −0.25, 0) | 2.9779 | 3.2081 | 3.3723 | 4.2748 | 4.4301 | 4.7702 |
| (0.083, −0.25, −0.125) | 2.9782 | 3.2116 | 3.3707 | 4.2749 | 4.4280 | 4.7691 |
| (0.083, 0.333, 0.125) | 2.9853 | 3.2064 | 3.3716 | 4.2776 | 4.4358 | 4.7695 |
| (0.333, 0.167, 0) | 2.7511 | 2.7944 | 3.3510 | 4.5459 | 4.6038 | 4.7746 |
| (0.333, 0.167, 0.25) | 2.7577 | 2.7915 | 3.3505 | 4.5518 | 4.6100 | 4.8008 |
| (0.333, 0.167, −0.25) | 2.7492 | 2.7911 | 3.3500 | 4.5618 | 4.6144 | 4.7716 |
| (0.333, 0.167, 0.5) | 2.7557 | 2.7883 | 3.3496 | 4.5670 | 4.6237 | 4.7976 |
| (0.167, 0.167, 0.5) | 2.8684 | 3.1341 | 3.3380 | 4.4018 | 4.4892 | 4.7442 |
| (0.167, 0, 0.5) | 2.8723 | 3.1360 | 3.3367 | 4.4015 | 4.4872 | 4.7476 |
| (0.167, 0.167, −0.25) | 2.8664 | 3.1369 | 3.3360 | 4.3960 | 4.4783 | 4.7449 |
| (0.167, 0.167, 0.25) | 2.8642 | 3.1425 | 3.3357 | 4.4037 | 4.4963 | 4.7390 |
| (0.167, 0, −0.25) | 2.8701 | 3.1435 | 3.3354 | 4.4009 | 4.4749 | 4.7438 |
| (0.167, 0, 0.25) | 2.8675 | 3.1413 | 3.3342 | 4.3998 | 4.4936 | 4.7418 |
| (0.167, 0.167, 0) | 2.8622 | 3.1454 | 3.3337 | 4.3980 | 4.4847 | 4.7406 |
| (0.167, 0, 0) | 2.8654 | 3.1488 | 3.3329 | 4.3989 | 4.4809 | 4.7396 |
| (0.167, 0.5, −0.25) | 3.0646 | 3.1121 | 3.1730 | 4.3480 | 4.4632 | 4.8079 |
| (0.167, −0.333, 0.5) | 3.0743 | 3.1168 | 3.1675 | 4.3499 | 4.4680 | 4.8157 |
| (0.167, −0.333, 0.25) | 3.0668 | 3.1150 | 3.1644 | 4.3504 | 4.4716 | 4.8098 |
| (0.167, −0.333, −0.25) | 3.0708 | 3.1173 | 3.1701 | 4.3508 | 4.4625 | 4.8035 |
| (0.167, 0.5, 0) | 3.0597 | 3.1132 | 3.1728 | 4.3510 | 4.4681 | 4.8006 |
| (0.167, −0.333, 0) | 3.0639 | 3.1155 | 3.1670 | 4.3510 | 4.4662 | 4.8001 |
| (0.167, 0.5, 0.5) | 3.0684 | 3.1160 | 3.1707 | 4.3514 | 4.4681 | 4.8129 |
| (0.167, 0.5, 0.25) | 3.0636 | 3.1166 | 3.1705 | 4.3545 | 4.4729 | 4.8037 |
| (0.167, 0.333, −0.25) | 2.8846 | 3.0619 | 3.1467 | 4.3727 | 4.4720 | 4.7762 |
| (0.167, −0.167, 0.25) | 2.8856 | 3.0693 | 3.1478 | 4.3749 | 4.4825 | 4.7774 |
| (0.167, 0.333, 0) | 2.8873 | 3.0641 | 3.1484 | 4.3764 | 4.4784 | 4.7713 |
| (0.167, −0.167, 0) | 2.8822 | 3.0728 | 3.1517 | 4.3766 | 4.4735 | 4.7690 |
| (0.167, −0.167, 0.5) | 2.8883 | 3.0779 | 3.1456 | 4.3774 | 4.4782 | 4.7824 |
| (0.167, 0.333, 0.5) | 2.8836 | 3.0725 | 3.1451 | 4.3796 | 4.4793 | 4.7763 |
| (0.167, −0.167, −0.25) | 2.8847 | 3.0812 | 3.1493 | 4.3796 | 4.4691 | 4.7720 |
| (0.167, 0.333, 0.25) | 2.8863 | 3.0743 | 3.1470 | 4.3833 | 4.4859 | 4.7706 |
| (0.333, −0.333, −0.25) | 2.6948 | 2.8901 | 3.2297 | 4.5326 | 4.6063 | 4.7846 |
| (0.333, −0.333, 0) | 2.6969 | 2.8612 | 3.2285 | 4.5182 | 4.6053 | 4.7863 |
| (0.5, 0.333, 0) | 2.6969 | 2.8070 | 3.2255 | 4.6420 | 4.6877 | 4.7602 |
| (0.5, 0.333, 0.25) | 2.7003 | 2.8242 | 3.2252 | 4.6473 | 4.6982 | 4.7580 |
| (0.333, −0.333, 0.5) | 2.7008 | 2.8979 | 3.2247 | 4.5378 | 4.6054 | 4.8092 |
| (0.333, −0.333, 0.25) | 2.7031 | 2.8694 | 3.2236 | 4.5224 | 4.6042 | 4.8095 |
| (0.5, 0.333, −0.25) | 2.7000 | 2.8088 | 3.2212 | 4.6489 | 4.6955 | 4.7600 |
| (0.5, 0.333, 0.5) | 2.7037 | 2.8257 | 3.2209 | 4.6551 | 4.7076 | 4.7545 |
| (0.5, 0.167, 0) | 2.7091 | 2.8072 | 3.2193 | 4.6379 | 4.6932 | 4.7653 |
| (0.5, 0.167, 0.25) | 2.7066 | 2.8245 | 3.2188 | 4.6427 | 4.7009 | 4.7617 |
| (0.5, 0.167, −0.25) | 2.7138 | 2.8056 | 3.2149 | 4.6462 | 4.6982 | 4.7633 |
| (0.5, 0.167, 0.5) | 2.7111 | 2.8232 | 3.2144 | 4.6528 | 4.7077 | 4.7552 |
| (0.333, 0.5, 0) | 2.7409 | 2.8399 | 3.0541 | 4.5264 | 4.6080 | 4.7807 |
| (0.333, −0.167, 0) | 2.7482 | 2.8503 | 3.0407 | 4.5277 | 4.6032 | 4.7839 |
| (0.333, −0.167, 0.25) | 2.7513 | 2.8460 | 3.0376 | 4.5295 | 4.6052 | 4.8088 |
| (0.333, 0.5, 0.25) | 2.7436 | 2.8550 | 3.0503 | 4.5336 | 4.6075 | 4.8063 |
| (0.333, 0.5, −0.25) | 2.7446 | 2.8560 | 3.0529 | 4.5396 | 4.6099 | 4.7820 |
| (0.333, 0, 0) | 2.7322 | 2.8186 | 3.1239 | 4.5412 | 4.6025 | 4.7775 |
| (0.333, 0.333, 0) | 2.7340 | 2.8025 | 3.1262 | 4.5414 | 4.6070 | 4.7753 |
| (0.333, 0, 0.25) | 2.7409 | 2.8086 | 3.1232 | 4.5441 | 4.6087 | 4.8033 |
| (0.333, −0.167, −0.25) | 2.7552 | 2.8712 | 3.0437 | 4.5450 | 4.6064 | 4.7781 |
| (0.333, −0.167, 0.5) | 2.7580 | 2.8677 | 3.0407 | 4.5471 | 4.6092 | 4.8032 |
| (0.333, 0.5, 0.5) | 2.7466 | 2.8710 | 3.0490 | 4.5477 | 4.6104 | 4.8086 |
| (0.333, 0.333, 0.25) | 2.7389 | 2.8141 | 3.1278 | 4.5493 | 4.6098 | 4.8028 |
| (0.333, 0.333, 0.5) | 2.7321 | 2.8147 | 3.1289 | 4.5625 | 4.6195 | 4.8026 |
| (0.333, 0.333, −0.25) | 2.7274 | 2.8027 | 3.1273 | 4.5551 | 4.6137 | 4.7753 |
| (0.333, 0, −0.25) | 2.7358 | 2.8257 | 3.1255 | 4.5599 | 4.6103 | 4.7722 |
| (0.333, 0, 0.5) | 2.7447 | 2.8158 | 3.1248 | 4.5625 | 4.6181 | 4.7973 |
| (0.5, 0, 0) | 2.7483 | 2.7864 | 2.9034 | 4.6373 | 4.6960 | 4.7673 |
| (0.5, 0, 0.25) | 2.7509 | 2.7921 | 2.9030 | 4.6441 | 4.7011 | 4.7636 |
| (0.5, 0.5, 0) | 2.7480 | 2.7950 | 2.9124 | 4.6459 | 4.6854 | 4.7562 |
| (0.5, 0.5, 0.25) | 2.7473 | 2.8031 | 2.9119 | 4.6515 | 4.6954 | 4.7565 |
| (0.5, 0, 0.5) | 2.7574 | 2.7950 | 2.9031 | 4.6536 | 4.7072 | 4.7558 |
| (0.5, 0.5, 0.5) | 2.7451 | 2.8108 | 2.9109 | 4.6574 | 4.7066 | 4.7548 |

BoltzTraP2 returned 3.4939 eV for the valence band's top and 4.1847 eV for the conduction band's bottom. Their difference is a gap of 0.691 eV, against 0.690 eV in the run that relaxed the cell, which had rVV10 and other settings. A semilocal gap is too narrow, and a hybrid functional widens it by mixing in exact exchange. In separate runs in our DFT code, the dielectric-dependent hybrid of r²SCAN made this state's gap 0.623 eV wider than r²SCAN did, so for transport the two sides were moved that much further apart. That matters only for carriers that heat excites across it, and leaves the masses as they are.

A series can swing between its points, so 28 further k-points beside the edges were calculated and kept out of the fit:

| k | V1 calculated | V1 fitted | C1 calculated | C1 fitted |
| --- | --- | --- | --- | --- |
| (0.005, −0.012, 0.489) | 3.4617 | 3.4621 | 4.2020 | 4.2023 |
| (−0.026, −0.009, −0.472) | 3.4506 | 3.4593 | 4.2107 | 4.2102 |
| (−0.016, 0.032, 0.429) | 3.4583 | 3.4622 | 4.2075 | 4.2088 |
| (−0.068, 0.059, −0.443) | 3.3883 | 3.4315 | 4.2533 | 4.2509 |
| (0.005, 0.322, −0.011) | 3.4881 | 3.4885 | 4.2174 | 4.2176 |
| (−0.026, 0.325, 0.028) | 3.4764 | 3.4770 | 4.2222 | 4.2222 |
| (−0.016, 0.365, −0.071) | 3.4861 | 3.4861 | 4.2106 | 4.2105 |
| (−0.068, 0.392, 0.057) | 3.4117 | 3.4110 | 4.2424 | 4.2421 |
| (0.005, 0.322, 0.489) | 3.4804 | 3.4803 | 4.1952 | 4.1952 |
| (−0.026, 0.325, −0.472) | 3.4694 | 3.4695 | 4.1989 | 4.1989 |
| (−0.016, 0.365, 0.429) | 3.4797 | 3.4797 | 4.1957 | 4.1956 |
| (−0.068, 0.392, −0.443) | 3.4060 | 3.4054 | 4.2270 | 4.2263 |
| (0.005, 0.322, −0.261) | 3.4850 | 3.4853 | 4.1988 | 4.1991 |
| (−0.026, 0.325, −0.222) | 3.4743 | 3.4749 | 4.2074 | 4.2074 |
| (−0.016, 0.365, −0.321) | 3.4822 | 3.4823 | 4.1945 | 4.1944 |
| (−0.068, 0.392, −0.193) | 3.4099 | 3.4092 | 4.2364 | 4.2362 |
| (0.005, 0.488, −0.011) | 3.4934 | 3.4934 | 4.2036 | 4.2037 |
| (−0.026, 0.491, 0.028) | 3.4812 | 3.4808 | 4.2090 | 4.2090 |
| (−0.016, −0.468, −0.071) | 3.4884 | 3.4881 | 4.2065 | 4.2066 |
| (−0.068, −0.441, 0.057) | 3.4117 | 3.4108 | 4.2421 | 4.2418 |
| (0.005, 0.488, 0.239) | 3.4910 | 3.4910 | 4.1957 | 4.1957 |
| (−0.026, 0.491, 0.278) | 3.4783 | 3.4778 | 4.1979 | 4.1979 |
| (−0.016, −0.468, 0.179) | 3.4875 | 3.4871 | 4.1993 | 4.1994 |
| (−0.068, −0.441, 0.307) | 3.4076 | 3.4069 | 4.2299 | 4.2294 |
| (0.005, 0.488, 0.489) | 3.4885 | 3.4884 | 4.1851 | 4.1851 |
| (−0.026, 0.491, −0.472) | 3.4762 | 3.4759 | 4.1915 | 4.1912 |
| (−0.016, −0.468, 0.429) | 3.4840 | 3.4838 | 4.1880 | 4.1877 |
| (−0.068, −0.441, −0.443) | 3.4056 | 3.4051 | 4.2315 | 4.2310 |

Over all the bands, weighted by how near each level is to its edge, the root mean square miss is 4.2 meV. The series doesn't overshoot the calculated edges.

### Valleys and band edges

A valley is a minimum of a band's distance from the gap. Minima with a barrier of under 15 meV between them count as one valley, which is placed at a point of symmetry if it holds one, and its depth is that of its lowest point. These lie within 0.3 eV of their edge. Copies are those that symmetry makes, less any that are joined in that way, and more copies or bands hold more carriers at the same energy.

| Carriers | k | Depth (eV) | Copies | Bands |
| --- | --- | --- | --- | --- |
| holes | (0, 0.5, 0) | 0.000 | 1 | 1 |
| holes | (0, 0, 0.5) | 0.107 | 1 | 1 |
| holes | (0, 0.5, 0.5) | 0.192 | 1 | 1 |
| holes | (0, 0, 0.5) | 0.298 | 1 | 1 |
| electrons | (0, 0.5, 0.5) | 0.000 | 1 | 1 |
| electrons | (0, 0.5, 0) | 0.221 | 1 | 1 |

The highest valence band is 0.59 eV wide among the calculated points, and the lowest conduction band 0.47 eV.

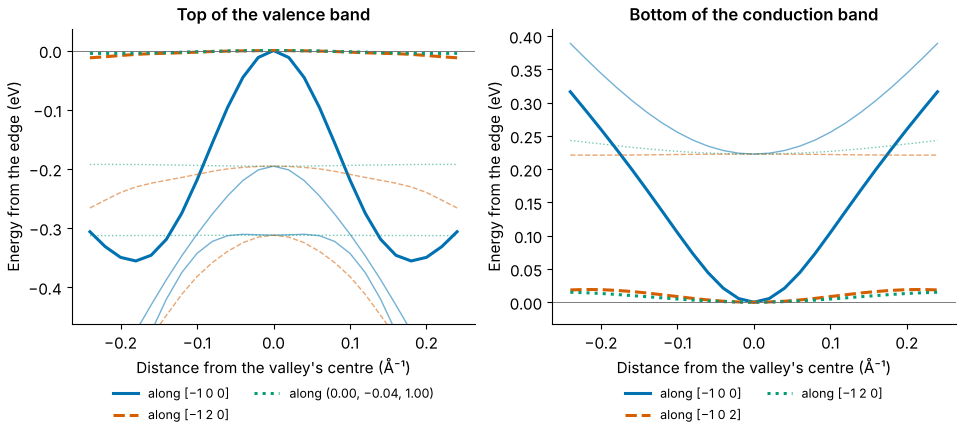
The interpolated bands of Zr5Po4F12 (S4) near each edge, in r²SCAN, along the three principal axes of that side's conductivity. Thick lines are the band at the edge, and thin ones any of the next three that come into view. The two panels have their own scales.

The band at the holes' edge, in eV from that edge, through k = (0, 0.5, 0):

| Distance (Å⁻¹) | Along [−1 0 0] | Along [−1 2 0] | Along (0.00, −0.04, 1.00) |
| --- | --- | --- | --- |
| −0.24 | −0.3062 | −0.0123 | −0.0048 |
| −0.22 | −0.3314 | −0.0105 | −0.0049 |
| −0.20 | −0.3495 | −0.0084 | −0.0048 |
| −0.18 | −0.3556 | −0.0065 | −0.0045 |
| −0.16 | −0.3460 | −0.0053 | −0.0041 |
| −0.14 | −0.3189 | −0.0046 | −0.0036 |
| −0.12 | −0.2751 | −0.0038 | −0.0028 |
| −0.10 | −0.2188 | −0.0027 | −0.0021 |
| −0.08 | −0.1564 | −0.0017 | −0.0015 |
| −0.06 | −0.0960 | −0.0010 | −0.0008 |
| −0.04 | −0.0454 | −0.0005 | −0.0004 |
| −0.02 | −0.0118 | −0.0002 | −0.0001 |
| 0.00 | 0.0000 | 0.0000 | 0.0000 |
| 0.02 | −0.0118 | −0.0002 | −0.0001 |
| 0.04 | −0.0454 | −0.0005 | −0.0004 |
| 0.06 | −0.0960 | −0.0010 | −0.0008 |
| 0.08 | −0.1564 | −0.0017 | −0.0015 |
| 0.10 | −0.2188 | −0.0027 | −0.0021 |
| 0.12 | −0.2751 | −0.0038 | −0.0028 |
| 0.14 | −0.3189 | −0.0046 | −0.0036 |
| 0.16 | −0.3460 | −0.0053 | −0.0041 |
| 0.18 | −0.3556 | −0.0065 | −0.0045 |
| 0.20 | −0.3495 | −0.0084 | −0.0048 |
| 0.22 | −0.3314 | −0.0105 | −0.0049 |
| 0.24 | −0.3062 | −0.0123 | −0.0048 |

Its rise is its mean move away from the gap at ±0.04 Å⁻¹, and a parabola has m/mₑ = 3.81 eV Å² × k² over that rise. These masses are the fitted series' at this one point, and the next section's average over all the warm carriers. A rise that is smaller than the fit's miss of 4.2 meV gives only a rough one.

| Along | Rise (meV) | Mass (mₑ) |
| --- | --- | --- |
| [−1 0 0] | 45.40 | 0.13 |
| [−1 2 0] | 0.50 | 12 |
| (0.00, −0.04, 1.00) | 0.40 | 15 |

The band at the electrons' edge, in eV from that edge, through k = (0, 0.5, 0.5):

| Distance (Å⁻¹) | Along [−1 0 0] | Along [−1 0 2] | Along [−1 2 0] |
| --- | --- | --- | --- |
| −0.24 | 0.3162 | 0.0185 | 0.0150 |
| −0.22 | 0.2883 | 0.0191 | 0.0142 |
| −0.20 | 0.2598 | 0.0189 | 0.0131 |
| −0.18 | 0.2304 | 0.0178 | 0.0117 |
| −0.16 | 0.2002 | 0.0161 | 0.0100 |
| −0.14 | 0.1689 | 0.0139 | 0.0083 |
| −0.12 | 0.1369 | 0.0112 | 0.0065 |
| −0.10 | 0.1046 | 0.0085 | 0.0048 |
| −0.08 | 0.0732 | 0.0058 | 0.0032 |
| −0.06 | 0.0445 | 0.0034 | 0.0019 |
| −0.04 | 0.0210 | 0.0015 | 0.0009 |
| −0.02 | 0.0055 | 0.0004 | 0.0002 |
| 0.00 | 0.0000 | 0.0000 | 0.0000 |
| 0.02 | 0.0055 | 0.0004 | 0.0002 |
| 0.04 | 0.0210 | 0.0015 | 0.0009 |
| 0.06 | 0.0445 | 0.0034 | 0.0019 |
| 0.08 | 0.0732 | 0.0058 | 0.0032 |
| 0.10 | 0.1046 | 0.0085 | 0.0048 |
| 0.12 | 0.1369 | 0.0112 | 0.0065 |
| 0.14 | 0.1689 | 0.0139 | 0.0083 |
| 0.16 | 0.2002 | 0.0161 | 0.0100 |
| 0.18 | 0.2304 | 0.0178 | 0.0117 |
| 0.20 | 0.2598 | 0.0189 | 0.0131 |
| 0.22 | 0.2883 | 0.0191 | 0.0142 |
| 0.24 | 0.3162 | 0.0185 | 0.0150 |

Its rises and masses are found in the same way. A rise that is smaller than the fit's miss gives only a rough mass.

| Along | Rise (meV) | Mass (mₑ) |
| --- | --- | --- |
| [−1 0 0] | 21.00 | 0.29 |
| [−1 0 2] | 1.50 | 4.1 |
| [−1 2 0] | 0.90 | 6.8 |

### Effective masses

The mass that counts for conduction averages over every valley and band that the carriers occupy. With one time τ between collisions, σ = ne²τ/m, so the calculated σ/τ and n give the tensor 1/m without any knowledge of τ.

For holes at 300 K, BoltzTraP2 returned these densities and conductivities, with σ/τ in 10¹⁶ S/(m s):

| Fermi level into the band (eV) | Holes per cm³ | xx | xy | xz | yy | yz | zz |
| --- | --- | --- | --- | --- | --- | --- | --- |
| −0.240 | 1.05×10¹⁶ | 0.1652 | 0.0011 | 0.0007 | 0.0024 | 0.0001 | 0.0003 |
| −0.220 | 2.28×10¹⁶ | 0.3581 | 0.0024 | 0.0016 | 0.0052 | 0.0002 | 0.0006 |
| −0.200 | 4.94×10¹⁶ | 0.7761 | 0.0052 | 0.0035 | 0.0113 | 0.0005 | 0.0014 |
| −0.180 | 1.07×10¹⁷ | 1.6818 | 0.0113 | 0.0075 | 0.0244 | 0.0010 | 0.0030 |
| −0.160 | 2.32×10¹⁷ | 3.6434 | 0.0245 | 0.0163 | 0.0530 | 0.0021 | 0.0066 |
| −0.140 | 5.02×10¹⁷ | 7.8879 | 0.0530 | 0.0353 | 0.1147 | 0.0047 | 0.0142 |
| −0.120 | 1.09×10¹⁸ | 17.0524 | 0.1147 | 0.0764 | 0.2484 | 0.0101 | 0.0307 |
| −0.100 | 2.34×10¹⁸ | 36.7512 | 0.2471 | 0.1646 | 0.5372 | 0.0217 | 0.0659 |
| −0.080 | 5.02×10¹⁸ | 78.6878 | 0.5290 | 0.3524 | 1.1586 | 0.0468 | 0.1403 |
| −0.060 | 1.06×10¹⁹ | 166.1900 | 1.1168 | 0.7441 | 2.4854 | 0.1000 | 0.2921 |
| −0.040 | 2.20×10¹⁹ | 341.5290 | 2.2933 | 1.5281 | 5.2764 | 0.2104 | 0.5830 |
| −0.020 | 4.36×10¹⁹ | 667.2870 | 4.4738 | 2.9823 | 11.0059 | 0.4308 | 1.0748 |
| 0.000 | 8.03×10¹⁹ | 1201.3300 | 8.0321 | 5.3601 | 22.3972 | 0.8483 | 1.7378 |

Between those rows, the 1.0×10¹⁷ holes per cm³ of a net doping of 10¹⁷ have this σ/τ, in the same unit:

```
    1.5718     0.0106     0.0070
    0.0106     0.0228     0.0009
    0.0070     0.0009     0.0028
```

Dividing by ne²/mₑ = 0.2818, also in that unit, gives 1/m in 1/mₑ:

```
    5.578     0.038     0.025
    0.038     0.081     0.003
    0.025     0.003     0.010
```

Its principal masses are 0.18 along [1 0 0], 12 along [−1 2 0] and over 30 along (0.00, −0.04, 1.00). The conductivity mass of grains side by side is their harmonic mean, 0.529 mₑ. The Fermi level lies 0.182 eV from the edge, inside the gap, where one parabolic band of free electrons would hold 2.22×10¹⁶ per cm³. The density-of-states mass is therefore (1.00×10¹⁷/2.22×10¹⁶)^(2/3) = 2.73 mₑ.

With four different tenths of the k-points left out of the fit, though never the two at the edges, the conductivity mass is 0.5286, 0.5294, 0.5312 and 0.5307. Its largest change, 0.0019 mₑ, is taken as the error from the sampling.

For electrons at 300 K, BoltzTraP2 returned these densities and conductivities, with σ/τ in 10¹⁶ S/(m s):

| Fermi level into the band (eV) | Electrons per cm³ | xx | xy | xz | yy | yz | zz |
| --- | --- | --- | --- | --- | --- | --- | --- |
| −0.234 | 1.16×10¹⁶ | 0.1050 | 0.0006 | 0.0002 | 0.0013 | 0.0001 | 0.0027 |
| −0.214 | 2.52×10¹⁶ | 0.2276 | 0.0014 | 0.0005 | 0.0029 | 0.0002 | 0.0059 |
| −0.194 | 5.46×10¹⁶ | 0.4932 | 0.0030 | 0.0010 | 0.0062 | 0.0004 | 0.0127 |
| −0.174 | 1.18×10¹⁷ | 1.0688 | 0.0065 | 0.0022 | 0.0135 | 0.0009 | 0.0276 |
| −0.154 | 2.56×10¹⁷ | 2.3154 | 0.0142 | 0.0049 | 0.0293 | 0.0019 | 0.0597 |
| −0.134 | 5.55×10¹⁷ | 5.0127 | 0.0307 | 0.0105 | 0.0633 | 0.0041 | 0.1292 |
| −0.114 | 1.20×10¹⁸ | 10.8364 | 0.0663 | 0.0228 | 0.1366 | 0.0089 | 0.2790 |
| −0.094 | 2.59×10¹⁸ | 23.3531 | 0.1431 | 0.0492 | 0.2936 | 0.0187 | 0.5993 |
| −0.074 | 5.55×10¹⁸ | 49.9953 | 0.3066 | 0.1061 | 0.6248 | 0.0381 | 1.2741 |
| −0.054 | 1.17×10¹⁹ | 105.5740 | 0.6487 | 0.2271 | 1.3024 | 0.0723 | 2.6519 |
| −0.034 | 2.43×10¹⁹ | 216.9620 | 1.3385 | 0.4788 | 2.6080 | 0.1178 | 5.2908 |
| −0.014 | 4.79×10¹⁹ | 424.3350 | 2.6360 | 0.9791 | 4.8591 | 0.1321 | 9.7674 |
| +0.006 | 8.83×10¹⁹ | 766.9170 | 4.8138 | 1.8927 | 8.0961 | 0.0117 | 15.9105 |

Between those rows, the 1.0×10¹⁷ electrons per cm³ of a net doping of 10¹⁷ have this σ/τ, in the same unit:

```
    0.9028     0.0055     0.0019
    0.0055     0.0114     0.0008
    0.0019     0.0008     0.0233
```

Dividing by ne²/mₑ = 0.2818, also in that unit, gives 1/m in 1/mₑ:

```
    3.204     0.020     0.007
    0.020     0.040     0.003
    0.007     0.003     0.083
```

Its principal masses are 0.31 along [1 0 0], 12 along [−1 0 2] and 25 along [−1 2 0]. The conductivity mass of grains side by side is their harmonic mean, 0.902 mₑ. The Fermi level lies 0.178 eV from the edge, inside the gap, where one parabolic band of free electrons would hold 2.54×10¹⁶ per cm³. The density-of-states mass is therefore (1.00×10¹⁷/2.54×10¹⁶)^(2/3) = 2.49 mₑ.

With four different tenths of the k-points left out of the fit, though never the two at the edges, the conductivity mass is 0.9070, 0.9029, 0.9034 and 0.9075. Its largest change, 0.0058 mₑ, is taken as the error from the sampling. BoltzTraP2's four fits and sums, for both carriers, took 45 s on 4 CPUs (AMD EPYC).

Hotter carriers reach further from the edge, where a band is no longer a parabola and other valleys begin:

| Carriers | T (K) | Lightest | Middle | Heaviest | Conductivity mass | Density-of-states mass |
| --- | --- | --- | --- | --- | --- | --- |
| holes | 300 | 0.179 | 12.4 | over 30 | 0.529 | 2.73 |
| holes | 600 | 0.227 | 2.85 | over 30 | 0.631 | 2.21 |
| holes | 900 | 0.289 | 1.73 | over 30 | 0.742 | 2.02 |
| electrons | 300 | 0.312 | 12.1 | 24.9 | 0.902 | 2.49 |
| electrons | 600 | 0.391 | 26.1 | over 30 | 1.14 | 2.17 |
| electrons | 900 | 0.509 | over 30 | over 30 | 1.50 | 2.03 |

### The undoped crystal

A band holds carriers as N = 2(m kT/2πħ²)^(3/2) levels at its edge would, with m the density-of-states mass above. Heat then excites nᵢ = √(N_c N_v) exp(−E_g/2kT) of each kind. The gap is 0.691 + 0.623 = 1.314 eV, with the correction from the dielectric-dependent hybrid of r²SCAN, and is kept at its value for atoms at rest. Hybrids differ in how much exact exchange they mix in, and so in the gap. In the calculation of this polymorph's optics, HSE06 widens it by 0.983 − 0.687 = 0.296 eV. That would multiply nᵢ at 300 K by exp((0.623 − 0.296) eV/2kT), which is about 560, and shows how uncertain nᵢ is.

| T (K) | N_c (per cm³) | N_v (per cm³) | E_g/2kT | nᵢ (per cm³) | Fermi level above the valence top (eV) |
| --- | --- | --- | --- | --- | --- |
| 300 | 9.87×10¹⁹ | 1.13×10²⁰ | 25.41 | 9.72×10⁸ | 0.659 |
| 600 | 2.27×10²⁰ | 2.34×10²⁰ | 12.71 | 6.98×10¹⁴ | 0.658 |
| 900 | 3.77×10²⁰ | 3.74×10²⁰ | 8.47 | 7.87×10¹⁶ | 0.657 |

### Limits

A mass's error bar is its largest change when a tenth of the k-points is left out of the fit. That covers the sampling alone, and not the functional or the model. Along [−1 2 0] and (0.00, −0.04, 1.00) the holes' mass is over 3, so their motion that way would be by hopping, and band transport's values along it aren't to be believed. Along [−1 0 2] and [−1 2 0] the electrons' mass is over 3, so their motion that way would be by hopping, and band transport's values along it aren't to be believed. Spin–orbit coupling is left out of S4, though heavy elements make up much of a band edge in the run that relaxed the cell, so that side's mass is uncertain. No Boltzmann mobility is given. It would need the static permittivity and the elastic constants of this cell from DFT. Whether the crystal can be doped is a question for its defects.
